# Simulated properties of Y2Si3Se3F30, polymorph F3

The nominal charges in Y2Si3Se3F30 are Y +3, Si +4, Se +4 and F -1. A structure search gave the polymorphs and their orderings their names. “The learned potential” is the interatomic potential of that search. Our DFT code, like VASP, is a plane-wave DFT code. These logs supplement a report on the compound, whose other calculations supply the inputs that aren't derived here.

F3-2, an ordering of polymorph F3, as relaxed in r²SCAN+rVV10 with no U, in fractional coordinates:
P1; a 6.151, b 7.610, c 12.038, α 76.9, β 88.5, γ 79.5
Y 0.502 0.955 0.440
Y 0.076 0.342 0.359
Si 0.604 0.412 0.486
Si 0.975 0.885 0.306
Si 0.019 0.161 0.770
Se 0.627 0.101 0.058
Se 0.855 0.556 0.031
Se 0.428 0.631 0.731
F 0.567 0.350 0.055
F 0.694 0.917 0.273
F 0.637 0.866 0.044
F 0.690 0.424 0.349
F 0.190 0.096 0.491
F 0.337 0.444 0.444
F 0.056 0.681 0.991
F 0.877 0.380 0.521
F 0.216 0.687 0.634
F 0.744 0.634 0.890
F 0.034 0.900 0.172
F 0.883 0.046 0.716
F 0.533 0.398 0.621
F 0.991 0.655 0.331
F 0.060 0.066 0.900
F 0.283 0.477 0.818
F 0.359 0.102 0.092
F 0.245 0.172 0.710
F 0.589 0.163 0.914
F 0.318 0.793 0.805
F 0.241 0.857 0.348
F 0.626 0.181 0.503
F 0.585 0.642 0.465
F 0.947 0.119 0.289
F 0.386 0.200 0.304
F 0.887 0.877 0.443
F 0.032 0.456 0.170
F 0.991 0.364 0.993
F 0.539 0.836 0.628
F 0.885 0.359 0.763
Y has 8 F at 2.17–2.35 Å; Si has 4 or 6 F at 1.56–1.75 Å; Se has 4 F at 1.68–1.97 Å.
By those neighbours, the Y polyhedra share edges with one another and form isolated groups; no two Si share an anion; no two Se share an anion. All the bonds between cations and anions together form isolated groups and sheets.

A calculation below may use another cell or other axes, or relax the structure again.

## Charges and bonding of Y2Si3Se3F30 in polymorph F3

Values are for ordering F3-1 (P1) alone. It stands for 100% of this polymorph's weight at 300 K, which includes any orderings that have no DFT of their own or relax to nearly the same structure.

Bader's analysis divides space at the surfaces across which the electron density has no gradient, so that each nucleus has a basin. The basins were found in the density of all electrons, rebuilt from the projector-augmented waves, with the weights of Yu and Trinkle in critic2. The smooth valence density was then added up in them, since a grid can't resolve the cusps at the nuclei.

The cell has 38 atoms, and these vectors in Å, which fix the axes x, y and z and all fractional coordinates: a₁ = (6.1511, 0.0028, 0.0178); a₂ = (1.3823, 7.4825, 0.0110); a₃ = (0.2857, 2.7036, 11.7224). The density is that of r²SCAN+rVV10 in VASP at 600 eV, on a 4×3×2 mesh of k-points, and is tabulated on a grid of 108×128×216 points.

```
       N       E                     dE             d eps       ncg     rms          rms(c)
DAV:   1    -0.307227702253E+03   -0.30723E+03   -0.62880E+00  6536   0.185E+01    0.436E+00
DAV:   2    -0.307132458059E+03    0.95244E-01   -0.87598E-01  7040   0.686E+00    0.315E+00
DAV:   3    -0.307120557023E+03    0.11901E-01   -0.96527E-02  7024   0.172E+00    0.143E+00
DAV:   4    -0.307117890353E+03    0.26667E-02   -0.17654E-02  6984   0.108E+00    0.527E-01
DAV:   5    -0.307115154017E+03    0.27363E-02   -0.40058E-03  7128   0.536E-01    0.146E-01
DAV:   6    -0.307114656506E+03    0.49751E-03   -0.25815E-03  7256   0.326E-01    0.118E-01
DAV:   7    -0.307114273031E+03    0.38347E-03   -0.61055E-04  7264   0.254E-01    0.380E-02
DAV:   8    -0.307114246723E+03    0.26308E-04   -0.63277E-04  7064   0.147E-01    0.393E-02
DAV:   9    -0.307114200154E+03    0.46569E-04   -0.42451E-05  5016   0.824E-02    0.319E-02
DAV:  10    -0.307114201723E+03   -0.15687E-05   -0.87411E-05  6216   0.570E-02
   1 F= -.30711420E+03 E0= -.30711420E+03  d E =-.395952E-38
```

This is critic2's table, with the atoms in order of atomic number. Volumes are in bohr³, each of 0.14818 Å³. The last column has the valence electrons in each basin, and the columns cp, ncp and mult, which label the sites, aren't used. Nor are Pop and Lap, the sums of the whole density and its Laplacian, which the cusps spoil.

```
* Integrated atomic properties
# Integrable properties 1 to 4
# Id   cp   ncp   Name  Z   mult     Volume            Pop             Lap          electrons
  1    1    1      F    9   --   1.32934950E+02  9.81898693E+00 -1.05513558E-01  7.82308868E+00
  2    2    2      F    9   --   9.74902591E+01  9.82770222E+00  1.25338667E-01  7.83716113E+00
  3    3    3      F    9   --   1.11031202E+02  9.83053851E+00 -1.16592350E-01  7.82999828E+00
  4    4    4      F    9   --   9.86210077E+01  9.82152349E+00 -5.38951692E-01  7.83578747E+00
  5    5    5      F    9   --   1.02636445E+02  9.76230090E+00 -9.56614438E-03  7.78414140E+00
  6    6    6      F    9   --   9.82649648E+01  9.86227188E+00  1.31940873E-01  7.84142085E+00
  7    7    7      F    9   --   1.18322100E+02  9.59748445E+00  1.15485433E+00  7.56805177E+00
  8    8    8      F    9   --   9.17556114E+01  9.83527381E+00  2.18206041E-01  7.83557436E+00
  9    9    9      F    9   --   1.15382767E+02  9.63870177E+00  6.23797619E-02  7.55815883E+00
  10   10   10     F    9   --   1.05650585E+02  9.61203709E+00  1.46298906E-02  7.60389986E+00
  11   11   11     F    9   --   9.15546868E+01  9.81241740E+00 -5.40555915E-02  7.81809246E+00
  12   12   12     F    9   --   1.21893845E+02  9.65495563E+00 -2.10986095E-01  7.64768218E+00
  13   13   13     F    9   --   1.16829187E+02  9.82510679E+00  2.42462540E-01  7.83929485E+00
  14   14   14     F    9   --   8.66197672E+01  9.84488616E+00 -6.19230197E-01  7.84062129E+00
  15   15   15     F    9   --   1.08511536E+02  9.55894727E+00 -1.68536625E-01  7.57681926E+00
  16   16   16     F    9   --   1.16162139E+02  9.61213314E+00  4.37356779E-02  7.62133005E+00
  17   17   17     F    9   --   1.17191107E+02  9.80677146E+00 -4.02291912E-01  7.82247197E+00
  18   18   18     F    9   --   1.02175699E+02  9.54817198E+00 -1.31646076E-01  7.54972784E+00
  19   19   19     F    9   --   1.16241732E+02  9.79907821E+00 -8.51106904E-02  7.82858179E+00
  20   20   20     F    9   --   9.46455594E+01  9.55800374E+00  1.25020604E-01  7.57190023E+00
  21   21   21     F    9   --   9.54891496E+01  9.86645230E+00  5.17893564E-01  7.83950565E+00
  22   22   22     F    9   --   9.28718679E+01  9.82451603E+00  1.97664670E-01  7.84561221E+00
  23   23   23     F    9   --   9.16110142E+01  9.86035194E+00 -6.86352574E-02  7.83880368E+00
  24   24   24     F    9   --   9.00750498E+01  9.81116451E+00  1.01823477E+00  7.83629850E+00
  25   25   25     F    9   --   9.83331388E+01  9.74334628E+00  2.58084422E-01  7.77672682E+00
  26   26   26     F    9   --   1.09748878E+02  9.80270788E+00 -6.95308662E-01  7.84058989E+00
  27   27   27     F    9   --   1.12871267E+02  9.74974802E+00  1.23034719E-01  7.69616650E+00
  28   28   28     F    9   --   1.08098283E+02  9.58164852E+00  3.84233474E-01  7.57842925E+00
  29   29   29     F    9   --   1.10660474E+02  9.67770937E+00 -2.66570036E-02  7.70150998E+00
  30   30   30     F    9   --   1.27167564E+02  9.62291873E+00 -1.25739410E+00  7.64001325E+00
  31   31   31     Si   14  --   1.59612141E+01  1.04618826E+01 -4.49939084E-01  6.50873329E-01
  32   32   32     Si   14  --   1.58632174E+01  1.08946764E+01 -1.10912669E+00  6.47811278E-01
  33   33   33     Si   14  --   1.86921855E+01  1.05845758E+01 -2.39940018E-02  6.97461313E-01
  34   34   34     Se   34  --   7.98581459E+01  4.11434997E+01 -1.19189225E-01  3.54389263E+00
  35   35   35     Se   34  --   8.87417525E+01  3.03296269E+01  5.09282239E-02  3.54086404E+00
  36   36   36     Se   34  --   8.10598978E+01  3.05371191E+01  1.62326834E+00  3.56239151E+00
  37   37   37     Y    39  --   7.96541107E+01  3.57037828E+01  2.57360606E-01  8.56477870E+00
  38   38   38     Y    39  --   7.89109612E+01  3.66840883E+01 -3.56546229E-01  8.56446549E+00
------------------------------------------------------------------------------------------------
  Sum                            3.63958332E+03  4.98507108E+02  2.25141017E-11  2.61999999E+02
```

critic2 took 11.4 s, reading the grids included, with 16 threads (AMD EPYC).

The basins hold 262.000 of the cell's 262 valence electrons, and fill 539.33 of its 539.33 Å³. An atom's charge is the valence count that the calculation gives it, less the electrons N in its basin. Its radius is that of a sphere of the basin's volume.

| Site | Atoms | Fractional position | Valence | N | Charge (e) | Volume (Å³) | Radius (Å) |
| --- | --- | --- | --- | --- | --- | --- | --- |
| Y1 | 1 | 0.425 0.930 0.423 | 11 | 8.565 | +2.435 | 11.80 | 1.41 |
| Y2 | 1 | 0.999 0.318 0.342 | 11 | 8.565 | +2.435 | 11.69 | 1.41 |
| Si1 | 1 | 0.525 0.388 0.476 | 4 | 0.651 | +3.349 | 2.37 | 0.83 |
| Si2 | 1 | 0.897 0.861 0.296 | 4 | 0.648 | +3.352 | 2.35 | 0.82 |
| Si3 | 1 | 0.481 0.112 0.012 | 4 | 0.698 | +3.303 | 2.77 | 0.87 |
| Se1 | 1 | 0.073 0.641 0.051 | 6 | 3.544 | +2.456 | 11.83 | 1.41 |
| Se2 | 1 | 0.645 0.716 0.752 | 6 | 3.541 | +2.459 | 13.15 | 1.46 |
| Se3 | 1 | 0.874 0.172 0.724 | 6 | 3.562 | +2.438 | 12.01 | 1.42 |
| F1 | 1 | 0.616 0.228 0.066 | 7 | 7.823 | -0.823 | 19.70 | 1.68 |
| F2 | 1 | 0.623 0.892 0.261 | 7 | 7.837 | -0.837 | 14.45 | 1.51 |
| F3 | 1 | 0.615 0.914 0.020 | 7 | 7.830 | -0.830 | 16.45 | 1.58 |
| F4 | 1 | 0.614 0.395 0.339 | 7 | 7.836 | -0.836 | 14.61 | 1.52 |
| F5 | 1 | 0.114 0.073 0.478 | 7 | 7.784 | -0.784 | 15.21 | 1.54 |
| F6 | 1 | 0.260 0.416 0.434 | 7 | 7.841 | -0.841 | 14.56 | 1.51 |
| F7 | 1 | 0.284 0.587 0.148 | 7 | 7.568 | -0.568 | 17.53 | 1.61 |
| F8 | 1 | 0.807 0.356 0.509 | 7 | 7.836 | -0.836 | 13.60 | 1.48 |
| F9 | 1 | 0.442 0.594 0.792 | 7 | 7.558 | -0.558 | 17.10 | 1.60 |
| F10 | 1 | 0.218 0.796 0.963 | 7 | 7.604 | -0.604 | 15.66 | 1.55 |
| F11 | 1 | 0.968 0.875 0.161 | 7 | 7.818 | -0.818 | 13.57 | 1.48 |
| F12 | 1 | 0.931 0.923 0.728 | 7 | 7.648 | -0.648 | 18.06 | 1.63 |
| F13 | 1 | 0.466 0.373 0.610 | 7 | 7.839 | -0.839 | 17.31 | 1.60 |
| F14 | 1 | 0.916 0.630 0.316 | 7 | 7.841 | -0.841 | 12.84 | 1.45 |
| F15 | 1 | 0.911 0.111 0.869 | 7 | 7.577 | -0.577 | 16.08 | 1.57 |
| F16 | 1 | 0.755 0.640 0.892 | 7 | 7.621 | -0.621 | 17.21 | 1.60 |
| F17 | 1 | 0.255 0.101 0.072 | 7 | 7.822 | -0.822 | 17.37 | 1.61 |
| F18 | 1 | 0.142 0.169 0.690 | 7 | 7.550 | -0.550 | 15.14 | 1.53 |
| F19 | 1 | 0.440 0.206 0.882 | 7 | 7.829 | -0.829 | 17.23 | 1.60 |
| F20 | 1 | 0.510 0.910 0.789 | 7 | 7.572 | -0.572 | 14.03 | 1.50 |
| F21 | 1 | 0.163 0.828 0.338 | 7 | 7.840 | -0.840 | 14.15 | 1.50 |
| F22 | 1 | 0.554 0.154 0.493 | 7 | 7.846 | -0.846 | 13.76 | 1.49 |
| F23 | 1 | 0.509 0.617 0.451 | 7 | 7.839 | -0.839 | 13.58 | 1.48 |
| F24 | 1 | 0.875 0.092 0.279 | 7 | 7.836 | -0.836 | 13.35 | 1.47 |
| F25 | 1 | 0.310 0.176 0.291 | 7 | 7.777 | -0.777 | 14.57 | 1.52 |
| F26 | 1 | 0.811 0.849 0.433 | 7 | 7.841 | -0.841 | 16.26 | 1.57 |
| F27 | 1 | 0.962 0.436 0.154 | 7 | 7.696 | -0.696 | 16.73 | 1.59 |
| F28 | 1 | 0.184 0.480 0.978 | 7 | 7.578 | -0.578 | 16.02 | 1.56 |
| F29 | 1 | 0.469 0.816 0.612 | 7 | 7.702 | -0.702 | 16.40 | 1.58 |
| F30 | 1 | 0.866 0.407 0.738 | 7 | 7.640 | -0.640 | 18.84 | 1.65 |

For an error bar the charges were found again in r²SCAN with lighter settings: 500 eV, a 2×2×1 mesh, a grid of 90×108×180 points and no rVV10.

```
* Integrated atomic properties
# Integrable properties 1 to 4
# Id   cp   ncp   Name  Z   mult     Volume            Pop             Lap          electrons
  1    1    1      F    9   --   1.32219929E+02  9.77657831E+00 -2.56927733E-01  7.82154187E+00
  2    2    2      F    9   --   9.72583010E+01  9.87760495E+00  2.68424208E-01  7.83673614E+00
  3    3    3      F    9   --   1.10386110E+02  9.77642782E+00  3.09423429E-01  7.82857492E+00
  4    4    4      F    9   --   9.85428235E+01  9.87704571E+00  2.66359825E-01  7.83558184E+00
  5    5    5      F    9   --   1.02553896E+02  9.84849422E+00 -1.01181402E-01  7.78499916E+00
  6    6    6      F    9   --   9.81755408E+01  9.88896739E+00  4.73169938E-01  7.84164663E+00
  7    7    7      F    9   --   1.17279587E+02  9.50555237E+00 -5.92366225E-02  7.56662156E+00
  8    8    8      F    9   --   9.15282044E+01  9.76341291E+00 -2.22110890E-01  7.83505387E+00
  9    9    9      F    9   --   1.13826257E+02  9.55687375E+00 -1.78099949E-01  7.55708135E+00
  10   10   10     F    9   --   1.05556776E+02  9.56583398E+00 -9.00969772E-02  7.60402213E+00
  11   11   11     F    9   --   9.15809469E+01  9.81672555E+00  7.05321296E-01  7.81795443E+00
  12   12   12     F    9   --   1.21898343E+02  9.65319552E+00 -1.35291156E-01  7.64853643E+00
  13   13   13     F    9   --   1.16353739E+02  9.90484450E+00  1.72450071E-01  7.83824004E+00
  14   14   14     F    9   --   8.67828298E+01  9.85938747E+00  1.11737102E+00  7.84164485E+00
  15   15   15     F    9   --   1.08340090E+02  9.65616267E+00  1.13999072E-01  7.57555615E+00
  16   16   16     F    9   --   1.17077114E+02  9.68012875E+00  4.61351886E-02  7.62112322E+00
  17   17   17     F    9   --   1.17004498E+02  1.00653638E+01  3.72822147E-01  7.82077390E+00
  18   18   18     F    9   --   1.02144441E+02  9.54950696E+00  1.21895629E-01  7.54831092E+00
  19   19   19     F    9   --   1.16249740E+02  9.82626329E+00  4.56639825E-01  7.82770097E+00
  20   20   20     F    9   --   9.47875825E+01  9.67090755E+00 -2.19675513E-01  7.57209197E+00
  21   21   21     F    9   --   9.58717205E+01  9.81216802E+00  3.08597218E-01  7.84009285E+00
  22   22   22     F    9   --   9.31781965E+01  9.80892972E+00  6.73269257E-01  7.84694083E+00
  23   23   23     F    9   --   9.18168204E+01  9.84907576E+00  4.09638053E-01  7.83984082E+00
  24   24   24     F    9   --   9.03830611E+01  9.85883312E+00  7.21651365E-01  7.83740200E+00
  25   25   25     F    9   --   9.82722214E+01  9.80124761E+00  2.22552387E-01  7.77738871E+00
  26   26   26     F    9   --   1.09228994E+02  9.87354564E+00 -3.62040289E-01  7.84026789E+00
  27   27   27     F    9   --   1.13071371E+02  9.66505869E+00 -1.67313572E-01  7.69789410E+00
  28   28   28     F    9   --   1.08537118E+02  9.57884722E+00 -6.60075540E-02  7.57845420E+00
  29   29   29     F    9   --   1.10099864E+02  9.76390042E+00  1.35819070E-02  7.70250163E+00
  30   30   30     F    9   --   1.27253086E+02  9.76332523E+00  3.88046228E-01  7.64073971E+00
  31   31   31     Si   14  --   1.59423021E+01  1.04694042E+01 -1.64059947E+00  6.50863819E-01
  32   32   32     Si   14  --   1.58477441E+01  1.07157505E+01 -2.55673274E+00  6.47981845E-01
  33   33   33     Si   14  --   1.88384060E+01  1.06650826E+01 -4.75586676E-01  7.02842400E-01
  34   34   34     Se   34  --   7.99066328E+01  3.02481265E+01  9.68765802E-03  3.54342799E+00
  35   35   35     Se   34  --   8.86284653E+01  3.01954467E+01  1.29025503E-01  3.54090207E+00
  36   36   36     Se   34  --   8.08820827E+01  3.00241249E+01 -4.78377636E-01  3.56353216E+00
  37   37   37     Y    39  --   7.97447389E+01  3.51059763E+01 -2.28681043E-02  8.56226985E+00
  38   38   38     Y    39  --   7.90206298E+01  3.53439494E+01 -2.45973635E-01  8.56200086E+00
  39    --   --    ??   --  --   3.07263057E-01  1.74645129E-04 -3.09831064E-02  1.74419802E-04
  40    --   --    ??   --  --   1.25618496E+00  2.89324418E-04 -9.25615518E-04  2.87311662E-04
  41    --   --    ??   --  --   1.49093721E+00  2.62422592E-04  1.95818166E-02  2.60282654E-04
  42    --   --    ??   --  --   4.58732481E-01  1.45017148E-04 -9.61439495E-03  1.45024010E-04
------------------------------------------------------------------------------------------------
  Sum                            3.63958332E+03  4.85662941E+02 -3.10705107E-12  2.62000003E+02
```

critic2 took 4.2 s, reading the grids included, with 16 threads (Intel(R) Xeon(R) Processor).

Then they were found with those settings in the hybrid HSE06.

```
       N       E                     dE             d eps       ncg     rms          rms(c)
DAV:   1    -0.254764742038E+03   -0.25476E+03   -0.27688E+00  1575   0.944E+00    0.342E+00
DAV:   2    -0.254790785316E+03   -0.26043E-01   -0.18492E-01  1680   0.196E+00    0.248E+00
DAV:   3    -0.254782970945E+03    0.78144E-02   -0.13452E-02  1860   0.583E-01    0.184E+00
DAV:   4    -0.254779133069E+03    0.38379E-02   -0.43948E-03  1410   0.317E-01    0.137E+00
DAV:   5    -0.254777510384E+03    0.16227E-02   -0.22268E-03  1185   0.212E-01    0.103E+00
DAV:   6    -0.254776783889E+03    0.72650E-03   -0.92491E-04   885   0.170E-01    0.779E-01
DAV:   7    -0.254776461335E+03    0.32255E-03   -0.73123E-04   780   0.154E-01    0.591E-01
DAV:   8    -0.254776332265E+03    0.12907E-03   -0.62439E-04   810   0.156E-01    0.449E-01
DAV:   9    -0.254776293785E+03    0.38480E-04   -0.44050E-04   780   0.121E-01    0.346E-01
DAV:  10    -0.254776287871E+03    0.59139E-05   -0.29469E-04   780   0.110E-01    0.267E-01
DAV:  11    -0.254776293350E+03   -0.54788E-05   -0.21635E-04   780   0.873E-02    0.208E-01
DAV:  12    -0.254776301067E+03   -0.77173E-05   -0.14864E-04   780   0.775E-02    0.160E-01
DAV:  13    -0.254776307913E+03   -0.68457E-05   -0.10515E-04   780   0.592E-02    0.125E-01
DAV:  14    -0.254776312818E+03   -0.49051E-05   -0.71548E-05   780   0.528E-02
   1 F= -.25477631E+03 E0= -.25477631E+03  d E =-.152393E-36
```

```
* Integrated atomic properties
# Integrable properties 1 to 4
# Id   cp   ncp   Name  Z   mult     Volume            Pop             Lap          electrons
  1    1    1      F    9   --   1.32310271E+02  9.77415806E+00 -2.67339091E-01  7.81905467E+00
  2    2    2      F    9   --   9.73703564E+01  9.87872485E+00  2.57489595E-01  7.83765718E+00
  3    3    3      F    9   --   1.10353236E+02  9.77423818E+00  2.93616362E-01  7.82645714E+00
  4    4    4      F    9   --   9.84558935E+01  9.87807449E+00  2.70508099E-01  7.83637474E+00
  5    5    5      F    9   --   1.02643578E+02  9.85999683E+00 -8.38539360E-02  7.79635897E+00
  6    6    6      F    9   --   9.81810948E+01  9.88947885E+00  4.77268165E-01  7.84199174E+00
  7    7    7      F    9   --   1.17780932E+02  9.51398354E+00 -5.56239974E-02  7.57486434E+00
  8    8    8      F    9   --   9.16467263E+01  9.76792546E+00 -2.33425499E-01  7.83947146E+00
  9    9    9      F    9   --   1.14066117E+02  9.56525977E+00 -1.69083808E-01  7.56553401E+00
  10   10   10     F    9   --   1.05772174E+02  9.57793393E+00 -9.20038460E-02  7.61598810E+00
  11   11   11     F    9   --   9.15659811E+01  9.82064075E+00  7.02502328E-01  7.82165856E+00
  12   12   12     F    9   --   1.22589446E+02  9.67193882E+00 -1.67883711E-01  7.66731738E+00
  13   13   13     F    9   --   1.16181895E+02  9.90464144E+00  1.52585179E-01  7.83803674E+00
  14   14   14     F    9   --   8.66616347E+01  9.85973994E+00  1.10656667E+00  7.84181179E+00
  15   15   15     F    9   --   1.08647349E+02  9.66512999E+00  1.42165907E-01  7.58462058E+00
  16   16   16     F    9   --   1.17389474E+02  9.69393109E+00  4.73496979E-02  7.63497775E+00
  17   17   17     F    9   --   1.16937471E+02  1.00626125E+01  3.54574954E-01  7.81802855E+00
  18   18   18     F    9   --   1.02188439E+02  9.55797584E+00  8.68739331E-02  7.55680210E+00
  19   19   19     F    9   --   1.16170629E+02  9.82441002E+00  4.45645579E-01  7.82603509E+00
  20   20   20     F    9   --   9.49165992E+01  9.67885728E+00 -2.05662745E-01  7.58018844E+00
  21   21   21     F    9   --   9.57781623E+01  9.81279556E+00  3.09350442E-01  7.84047716E+00
  22   22   22     F    9   --   9.32326849E+01  9.80980686E+00  6.73245689E-01  7.84779332E+00
  23   23   23     F    9   --   9.16412122E+01  9.84926666E+00  4.24671025E-01  7.83987161E+00
  24   24   24     F    9   --   9.03086914E+01  9.85961023E+00  7.25776307E-01  7.83795146E+00
  25   25   25     F    9   --   9.84663832E+01  9.81295286E+00  2.22845600E-01  7.78885618E+00
  26   26   26     F    9   --   1.09479053E+02  9.87458543E+00 -3.80414214E-01  7.84115510E+00
  27   27   27     F    9   --   1.13310946E+02  9.68165106E+00 -1.62023218E-01  7.71420616E+00
  28   28   28     F    9   --   1.08642730E+02  9.58719038E+00 -6.92846650E-02  7.58669725E+00
  29   29   29     F    9   --   1.10407811E+02  9.77961563E+00  3.57720921E-02  7.71820078E+00
  30   30   30     F    9   --   1.27885555E+02  9.78029227E+00  4.33898188E-01  7.65779526E+00
  31   31   31     Si   14  --   1.60695160E+01  1.04843650E+01 -1.65060253E+00  6.65261161E-01
  32   32   32     Si   14  --   1.59743050E+01  1.07308563E+01 -2.55527594E+00  6.62502172E-01
  33   33   33     Si   14  --   1.89234521E+01  1.06749464E+01 -4.69904898E-01  7.12267960E-01
  34   34   34     Se   34  --   7.88433562E+01  3.01969094E+01  9.84342572E-03  3.49323159E+00
  35   35   35     Se   34  --   8.74601180E+01  3.01449458E+01  1.47000767E-01  3.49176866E+00
  36   36   36     Se   34  --   7.99208354E+01  2.99720762E+01 -4.99432218E-01  3.51287188E+00
  37   37   37     Y    39  --   7.92249798E+01  3.50762247E+01 -5.40397131E-02  8.53263439E+00
  38   38   38     Y    39  --   7.85565308E+01  3.53141897E+01 -2.12615613E-01  8.53234335E+00
  39    --   --    ??   --  --   2.99928356E-01  1.65559994E-04 -2.13449278E-02  1.65575998E-04
  40    --   --    ??   --  --   1.22998061E+00  2.76101076E-04  7.36717156E-04  2.77561558E-04
  41    --   --    ??   --  --   1.47329785E+00  2.50132868E-04  1.88192589E-02  2.51381310E-04
  42    --   --    ??   --  --   1.34766310E-01  4.70372357E-05  2.32004852E-02  4.71056047E-05
  43    --   --    ??   --  --   4.89730480E-01  1.46252485E-04 -1.24918957E-02  1.46716025E-04
------------------------------------------------------------------------------------------------
  Sum                            3.63958332E+03  4.85662817E+02 -5.59229746E-12  2.62000003E+02
```

The error bar is the root of the sum of the squares of the two changes in each element's mean. It covers the settings and the choice between these two functionals, and not the choice of how to divide space.

| Element | First run (e) | Lighter settings (e) | HSE06 (e) | ± |
| --- | --- | --- | --- | --- |
| Y | +2.435 | +2.438 | +2.468 | 0.030 |
| Si | +3.335 | +3.333 | +3.320 | 0.013 |
| Se | +2.451 | +2.451 | +2.501 | 0.050 |
| F | -0.741 | -0.741 | -0.747 | 0.006 |

Hirshfeld's rule divides space otherwise. It shares the density at each point among the atoms in proportion to their free, neutral densities, and usually gives smaller charges. Here it was applied to the smooth valence density of the first run.

```
* Integrated atomic properties
# Integrable properties 1 to 4
# Id   cp   ncp   Name  Z   mult     Volume            Pop             Lap          electrons
  1    1    1      F    9   --   9.20537832E+01  9.14218671E+00 -2.13475189E+00  7.13578451E+00
  2    2    2      F    9   --   6.49216311E+01  9.15186768E+00 -2.52410636E+00  7.15614170E+00
  3    3    3      F    9   --   7.86047415E+01  9.16652184E+00 -2.13483796E+00  7.15594084E+00
  4    4    4      F    9   --   6.67348751E+01  9.14966415E+00 -2.48979987E+00  7.15882961E+00
  5    5    5      F    9   --   6.81505548E+01  9.25885877E+00 -2.14094958E+00  7.28009796E+00
  6    6    6      F    9   --   6.28291934E+01  9.16992227E+00 -2.62610315E+00  7.14312298E+00
  7    7    7      F    9   --   8.90460683E+01  9.09977522E+00 -1.77478864E+00  7.05906780E+00
  8    8    8      F    9   --   6.19670690E+01  9.17172651E+00 -2.54060887E+00  7.16743011E+00
  9    9    9      F    9   --   9.45006809E+01  9.17194659E+00 -1.62273212E+00  7.07954531E+00
  10   10   10     F    9   --   8.29623249E+01  9.16724866E+00 -1.62834322E+00  7.14888190E+00
  11   11   11     F    9   --   6.60945649E+01  9.18122559E+00 -2.27536054E+00  7.17927604E+00
  12   12   12     F    9   --   8.82955546E+01  9.22435521E+00 -1.75093636E+00  7.20904160E+00
  13   13   13     F    9   --   8.22481767E+01  9.21275423E+00 -2.06434283E+00  7.21917429E+00
  14   14   14     F    9   --   5.86403223E+01  9.17042874E+00 -2.60195353E+00  7.16051625E+00
  15   15   15     F    9   --   8.48543494E+01  9.08144036E+00 -1.71896867E+00  7.08788770E+00
  16   16   16     F    9   --   8.83021723E+01  9.16363042E+00 -1.71963163E+00  7.16290969E+00
  17   17   17     F    9   --   8.10158251E+01  9.12706045E+00 -2.14744247E+00  7.13212130E+00
  18   18   18     F    9   --   8.23813647E+01  9.06859970E+00 -1.67807487E+00  7.05787863E+00
  19   19   19     F    9   --   8.31892211E+01  9.14100475E+00 -2.09336697E+00  7.16065966E+00
  20   20   20     F    9   --   7.61989727E+01  9.08654268E+00 -1.69472700E+00  7.08896433E+00
  21   21   21     F    9   --   6.13648925E+01  9.17633117E+00 -2.62861896E+00  7.14350808E+00
  22   22   22     F    9   --   6.14102507E+01  9.14504149E+00 -2.59644191E+00  7.16128973E+00
  23   23   23     F    9   --   6.02611860E+01  9.18522336E+00 -2.59638625E+00  7.15788032E+00
  24   24   24     F    9   --   6.03013621E+01  9.12240331E+00 -2.63256483E+00  7.14216008E+00
  25   25   25     F    9   --   6.67726213E+01  9.23565923E+00 -2.16688698E+00  7.26835571E+00
  26   26   26     F    9   --   6.99837125E+01  9.13129492E+00 -2.48748974E+00  7.16413073E+00
  27   27   27     F    9   --   7.62304401E+01  9.26426083E+00 -2.07506951E+00  7.20560069E+00
  28   28   28     F    9   --   8.51897263E+01  9.10166846E+00 -1.71803122E+00  7.08711203E+00
  29   29   29     F    9   --   7.23994117E+01  9.18203264E+00 -2.12896726E+00  7.20037470E+00
  30   30   30     F    9   --   9.09564891E+01  9.18288787E+00 -1.79101590E+00  7.19109836E+00
  31   31   31     Si   14  --   1.22438891E+02  1.33546841E+01  9.76332025E+00  3.58107771E+00
  32   32   32     Si   14  --   1.16395689E+02  1.37806789E+01  9.79935303E+00  3.57188878E+00
  33   33   33     Si   14  --   1.71864696E+02  1.33422876E+01  8.92291576E+00  3.49603193E+00
  34   34   34     Se   34  --   1.65704054E+02  4.28634088E+01  6.35141674E+00  5.30436900E+00
  35   35   35     Se   34  --   1.78382182E+02  3.20633085E+01  6.49032893E+00  5.31489418E+00
  36   36   36     Se   34  --   1.62788668E+02  3.22477900E+01  6.36682726E+00  5.31405410E+00
  37   37   37     Y    39  --   2.40043351E+02  3.75120427E+01  8.19101036E+00  1.03683065E+01
  38   38   38     Y    39  --   2.24104252E+02  3.85093436E+01  8.29812674E+00  1.03845937E+01
------------------------------------------------------------------------------------------------
  Sum                            3.63958332E+03  4.98507108E+02 -1.32285294E-11  2.61999999E+02
```

critic2 took 15.7 s, reading the grids included, with 16 threads (AMD EPYC).

| Element | Valence | Mean N | Hirshfeld charge (e) | Bader charge (e) |
| --- | --- | --- | --- | --- |
| Y | 11 | 10.376 | +0.624 | +2.435 |
| Si | 4 | 3.550 | +0.450 | +3.335 |
| Se | 6 | 5.311 | +0.689 | +2.451 |
| F | 7 | 7.155 | -0.155 | -0.741 |

The nominal charges are oxidation states that were assumed with the composition, and not calculated, so they need not be this structure's. Against them the mean Bader charges are Y +2.44 for +3 (81%), Si +3.33 for +4 (83%), Se +2.45 for +4 (61%) and F -0.74 for -1 (74%).

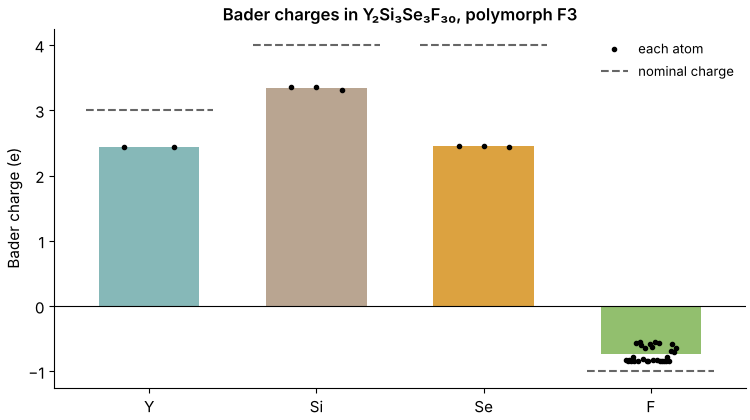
The Bader charge of each atom (dots) and each element's mean (bars), with the assumed nominal charges (dashed).

Neighbours are pairs with no third atom in the sphere that they span, and within 1.2 times either atom's nearest distance, with each distance scaled by the two covalent radii. A contact with under a fifth of the density of the densest one between the same elements is left out, as is one whose line dips twice. Along each pair's straight line the density of all electrons was interpolated, and its least value found. That lies close to the bond critical point of an unbent bond. It is low where closed shells touch, and higher where electrons are shared. Its place divides the distance into two radii.

| Pair | Distance (Å) | In the cell | Least density (e/Å³) | First radius (Å) | Second radius (Å) |
| --- | --- | --- | --- | --- | --- |
| Se3–F18 | 1.685 | 1 | 1.377 | 0.81 | 0.88 |
| Se2–F9 | 1.690 | 1 | 1.362 | 0.81 | 0.88 |
| Se1–F7 | 1.701 | 1 | 1.330 | 0.82 | 0.88 |
| Se2–F20 | 1.701 | 1 | 1.327 | 0.82 | 0.88 |
| Se1–F28 | 1.705 | 1 | 1.309 | 0.82 | 0.89 |
| Se3–F15 | 1.708 | 1 | 1.301 | 0.82 | 0.89 |
| Se1–F10 | 1.749 | 1 | 1.189 | 0.84 | 0.91 |
| Se2–F16 | 1.770 | 1 | 1.133 | 0.85 | 0.92 |
| Se3–F30 | 1.823 | 1 | 1.007 | 0.89 | 0.93 |
| Se3–F12 | 1.858 | 1 | 0.937 | 0.91 | 0.95 |
| Se2–F29 | 1.953 | 1 | 0.743 | 0.98 | 0.98 |
| Se1–F27 | 1.975 | 1 | 0.717 | 0.99 | 0.99 |
| Si3–F17 | 1.556 | 1 | 1.170 | 0.65 | 0.90 |
| Si3–F1 | 1.559 | 1 | 1.159 | 0.65 | 0.90 |
| Si3–F3 | 1.566 | 1 | 1.131 | 0.66 | 0.91 |
| Si3–F19 | 1.573 | 1 | 1.112 | 0.66 | 0.91 |
| Si1–F13 | 1.629 | 1 | 0.966 | 0.68 | 0.94 |
| Si2–F11 | 1.655 | 1 | 0.884 | 0.70 | 0.96 |
| Si1–F6 | 1.685 | 1 | 0.793 | 0.69 | 0.99 |
| Si2–F21 | 1.689 | 1 | 0.785 | 0.69 | 1.00 |
| Si1–F23 | 1.691 | 1 | 0.777 | 0.69 | 1.00 |
| Si2–F14 | 1.697 | 1 | 0.764 | 0.70 | 1.00 |
| Si2–F24 | 1.702 | 1 | 0.760 | 0.70 | 1.00 |
| Si1–F4 | 1.706 | 1 | 0.771 | 0.70 | 1.01 |
| Si2–F2 | 1.706 | 1 | 0.766 | 0.70 | 1.01 |
| Si2–F26 | 1.708 | 1 | 0.765 | 0.70 | 1.01 |
| Si1–F22 | 1.723 | 1 | 0.720 | 0.71 | 1.02 |
| Si1–F8 | 1.748 | 1 | 0.679 | 0.72 | 1.03 |
| Y2–F25 | 2.166 | 1 | 0.483 | 1.15 | 1.02 |
| Y1–F5 | 2.177 | 1 | 0.470 | 1.15 | 1.02 |
| Y1–F25 | 2.181 | 1 | 0.464 | 1.16 | 1.03 |
| Y2–F5 | 2.201 | 1 | 0.442 | 1.17 | 1.03 |
| Y1–F29 | 2.239 | 1 | 0.372 | 1.19 | 1.05 |
| Y2–F27 | 2.244 | 1 | 0.380 | 1.19 | 1.05 |
| Y1–F21 | 2.269 | 1 | 0.341 | 1.20 | 1.07 |
| Y2–F24 | 2.285 | 1 | 0.328 | 1.21 | 1.07 |
| Y2–F6 | 2.289 | 1 | 0.323 | 1.21 | 1.08 |
| Y2–F14 | 2.289 | 1 | 0.317 | 1.21 | 1.08 |
| Y1–F23 | 2.292 | 1 | 0.315 | 1.21 | 1.08 |
| Y1–F22 | 2.319 | 1 | 0.302 | 1.23 | 1.09 |
| Y1–F2 | 2.326 | 1 | 0.314 | 1.21 | 1.12 |
| Y2–F4 | 2.335 | 1 | 0.308 | 1.21 | 1.12 |
| Y1–F26 | 2.342 | 1 | 0.303 | 1.22 | 1.12 |
| Y2–F8 | 2.348 | 1 | 0.294 | 1.22 | 1.13 |

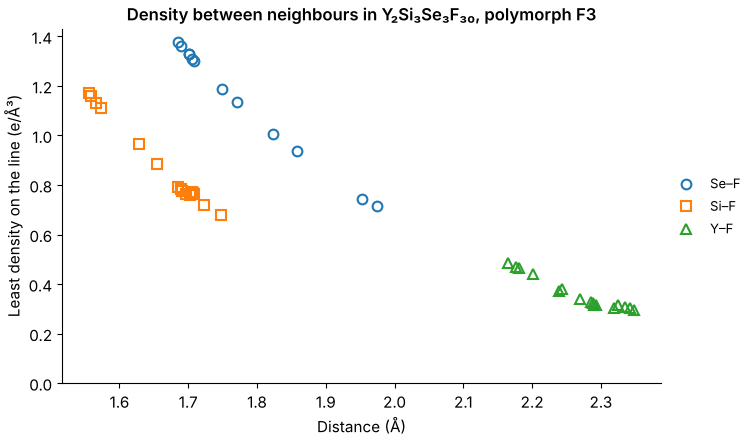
The least electron density on the straight line between each pair of neighbours, against their distance.

This is the density in e/Å³ along the densest contact of each pair of elements, against the share of the way from the first atom to the second.

| Share | Se–F, 1.68 Å | Si–F, 1.56 Å | Y–F, 2.17 Å |
| --- | --- | --- | --- |
| 0.15 | 78 | 39.1 | 31.5 |
| 0.20 | 34.1 | 17 | 8.3 |
| 0.25 | 13.1 | 6.99 | 4.4 |
| 0.30 | 5.25 | 3.02 | 2.88 |
| 0.35 | 2.56 | 1.6 | 1.79 |
| 0.40 | 1.67 | 1.2 | 1.07 |
| 0.45 | 1.4 | 1.21 | 0.673 |
| 0.50 | 1.4 | 1.42 | 0.503 |
| 0.55 | 1.57 | 1.8 | 0.5 |
| 0.60 | 1.93 | 2.38 | 0.649 |
| 0.65 | 2.55 | 3.24 | 1 |
| 0.70 | 3.55 | 4.51 | 1.68 |
| 0.75 | 5.08 | 6.31 | 2.92 |
| 0.80 | 7.22 | 8.65 | 5.11 |
| 0.85 | 9.98 | 11.8 | 8.55 |

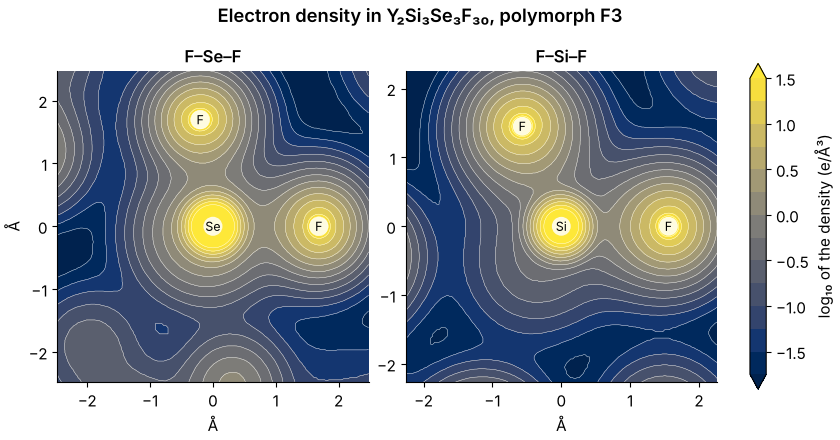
The density of all electrons in planes through F–Se–F and F–Si–F, with contours a quarter of a decade apart. Atoms within 0.35 Å of a plane are labelled.

The electron localisation function, ELF, is near 1 where electrons pair, 0.5 in a uniform gas, and near 0 between closed shells. It was found from the smooth valence orbitals on a grid of 40×48×72 points, so it is only qualitative near a nucleus, and means nothing inside the cores. These are its values along the same lines.

| Share | Se–F | Si–F | Y–F |
| --- | --- | --- | --- |
| 0.25 | 0.64 | 0.29 | 0.72 |
| 0.30 | 0.66 | 0.47 | 0.70 |
| 0.35 | 0.68 | 0.63 | 0.63 |
| 0.40 | 0.70 | 0.73 | 0.47 |
| 0.45 | 0.70 | 0.78 | 0.27 |
| 0.50 | 0.71 | 0.81 | 0.15 |
| 0.55 | 0.73 | 0.82 | 0.18 |
| 0.60 | 0.75 | 0.83 | 0.39 |
| 0.65 | 0.77 | 0.82 | 0.67 |
| 0.70 | 0.75 | 0.78 | 0.81 |
| 0.75 | 0.70 | 0.72 | 0.83 |

| Pair | Mean ELF where the density is least |
| --- | --- |
| Se–F | 0.62 |
| Si–F | 0.71 |
| Y–F | 0.10 |

Only the outer shell of Si counts in this ELF, which raises it beside that element even where a bond is ionic. A high value there doesn't show covalent bonding.

Its maxima above 0.6 that lie over 0.45 Å from every nucleus mark bonding pairs, lone pairs, or the closed outer shell of an anion or a cation. One this close to a heavy atom can lie inside its core. In a void with almost no density the function is unreliable. Those over 0.5 Å beyond the nearest atom's covalent radius aren't listed. This is the highest beside each site.

| Nearest site | ELF | Fractional position | Distance (Å) | Next nearest | Its distance (Å) |
| --- | --- | --- | --- | --- | --- |
| Se1 | 0.99 | 0.950 0.688 0.042 | 0.77 | F27 | 2.07 |
| Se2 | 0.99 | 0.750 0.708 0.708 | 0.82 | F29 | 2.04 |
| Se3 | 0.99 | 0.775 0.188 0.694 | 0.69 | F12 | 2.02 |
| F18 | 0.87 | 0.175 0.104 0.681 | 0.54 | Se3 | 1.92 |
| F7 | 0.87 | 0.325 0.646 0.139 | 0.54 | Se1 | 1.91 |
| F20 | 0.87 | 0.475 0.958 0.750 | 0.55 | Se2 | 1.94 |
| F9 | 0.87 | 0.400 0.604 0.750 | 0.55 | Se2 | 1.87 |
| F15 | 0.87 | 0.875 0.167 0.889 | 0.55 | Se3 | 1.98 |
| F28 | 0.87 | 0.150 0.417 0.000 | 0.57 | Se1 | 1.92 |
| F10 | 0.86 | 0.150 0.854 0.944 | 0.56 | Se1 | 1.95 |
| F30 | 0.86 | 0.950 0.417 0.750 | 0.56 | Se3 | 2.09 |
| F16 | 0.86 | 0.825 0.583 0.889 | 0.56 | Se2 | 1.98 |
| F4 | 0.86 | 0.550 0.417 0.306 | 0.55 | Si1 | 2.01 |
| F12 | 0.86 | 0.025 0.896 0.736 | 0.58 | Se3 | 2.11 |
| F11 | 0.86 | 0.000 0.938 0.139 | 0.56 | Si2 | 1.97 |
| F2 | 0.86 | 0.600 0.938 0.222 | 0.52 | Si2 | 1.98 |
| F24 | 0.86 | 0.850 0.125 0.236 | 0.54 | Si2 | 1.94 |
| F26 | 0.86 | 0.875 0.854 0.458 | 0.52 | Si2 | 1.95 |
| F6 | 0.86 | 0.200 0.458 0.458 | 0.57 | Si1 | 1.98 |
| F21 | 0.86 | 0.200 0.771 0.319 | 0.55 | Si2 | 1.87 |
| F13 | 0.86 | 0.400 0.333 0.625 | 0.55 | Si1 | 1.92 |
| F1 | 0.86 | 0.700 0.208 0.083 | 0.54 | Si3 | 1.95 |
| F3 | 0.86 | 0.625 0.854 0.056 | 0.55 | Si3 | 1.96 |
| F8 | 0.86 | 0.825 0.417 0.528 | 0.59 | Si1 | 2.03 |
| F17 | 0.86 | 0.225 0.042 0.097 | 0.54 | Si3 | 1.95 |
| F19 | 0.86 | 0.375 0.188 0.861 | 0.54 | Si3 | 1.87 |
| F27 | 0.86 | 0.950 0.396 0.125 | 0.53 | Se1 | 2.14 |
| F22 | 0.86 | 0.550 0.125 0.542 | 0.58 | Si1 | 1.96 |
| F29 | 0.85 | 0.400 0.854 0.625 | 0.51 | Se2 | 2.13 |
| F25 | 0.85 | 0.350 0.188 0.250 | 0.54 | F17 | 2.49 |
| F14 | 0.85 | 0.850 0.604 0.347 | 0.57 | Si2 | 1.98 |
| F23 | 0.85 | 0.500 0.646 0.403 | 0.57 | Si1 | 1.94 |
| F5 | 0.85 | 0.075 0.042 0.514 | 0.52 | Y1 | 2.48 |
| Y1 | 0.76 | 0.450 0.000 0.431 | 0.60 | F22 | 1.74 |
| Y2 | 0.76 | 0.075 0.375 0.319 | 0.70 | F6 | 1.92 |

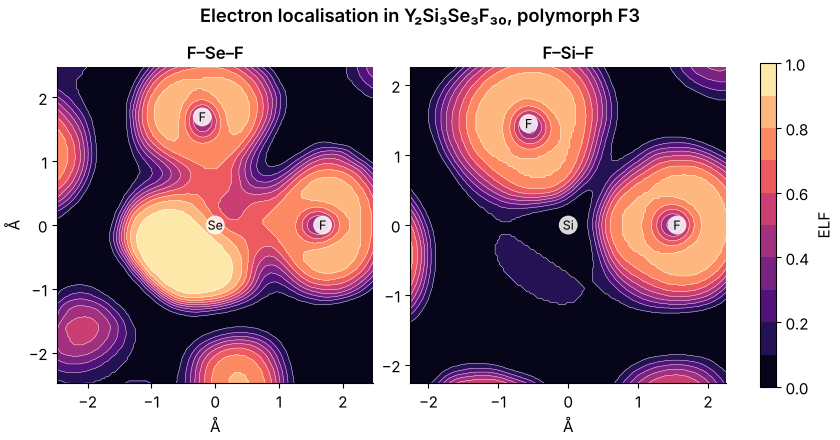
The electron localisation function of the valence electrons in planes through F–Se–F and F–Si–F. Atoms within 0.35 Å of a plane are labelled, and values inside their cores mean nothing. Any specks or ragged edges where the density is low are numerical noise.

VASP averages an electron's electrostatic energy in the smooth density over a small sphere round each nucleus. Between atoms of one element, a lower energy tends to bind the core electrons more tightly. It isn't a core level, which also feels exchange and correlation, and the true shape of the atom's own shells inside its sphere. So calculated core levels can split by more or less. These are VASP's values in eV, with the atoms in order of atomic number.

```
 average (electrostatic) potential at core
       1-122.0165       2-121.6681       3-122.1751       4-121.5212       5-120.4169
       6-121.8491       7-123.1311       8-121.8759       9-123.1886      10-122.2290
      11-121.3612      12-121.7591      13-120.8034      14-121.8027      15-123.1793
      16-122.3817      17-121.9856      18-123.1706      19-122.1999      20-123.2290
      21-121.8881      22-121.7100      23-121.6898      24-121.7472      25-120.4075
      26-121.5957      27-121.4174      28-123.0328      29-121.6765      30-121.9505
      31 -92.1677      32 -92.2754      33 -92.1160      34 -66.0305      35 -66.1848
      36 -66.0552      37 -42.8167      38 -42.8128
```

| Site | Energy at the core (eV) | Below the element's mean (eV) | Madelung potential of the Bader charges (V) | Of the nominal charges (V) |
| --- | --- | --- | --- | --- |
| Y1 | -42.817 | 0.00 | -20.48 | -25.20 |
| Y2 | -42.813 | 0.00 | -20.81 | -25.77 |
| Si1 | -92.168 | -0.02 | -33.59 | -39.52 |
| Si2 | -92.275 | +0.09 | -34.08 | -40.64 |
| Si3 | -92.116 | -0.07 | -34.88 | -43.46 |
| Se1 | -66.031 | -0.06 | -24.18 | -38.98 |
| Se2 | -66.185 | +0.09 | -23.30 | -37.28 |
| Se3 | -66.055 | -0.03 | -22.74 | -36.45 |
| F1 | -122.016 | +0.05 | +12.00 | +13.40 |
| F2 | -121.668 | -0.30 | +13.80 | +16.36 |
| F3 | -122.175 | +0.21 | +13.11 | +15.20 |
| F4 | -121.521 | -0.45 | +13.38 | +15.94 |
| F5 | -120.417 | -1.55 | +10.36 | +13.18 |
| F6 | -121.849 | -0.12 | +14.25 | +17.14 |
| F7 | -123.131 | +1.16 | +6.91 | +12.26 |
| F8 | -121.876 | -0.09 | +15.04 | +19.31 |
| F9 | -123.189 | +1.22 | +6.44 | +11.83 |
| F10 | -122.229 | +0.26 | +6.45 | +10.75 |
| F11 | -121.361 | -0.61 | +12.82 | +15.86 |
| F12 | -121.759 | -0.21 | +9.00 | +15.03 |
| F13 | -120.803 | -1.17 | +13.19 | +16.46 |
| F14 | -121.803 | -0.17 | +14.44 | +17.49 |
| F15 | -123.179 | +1.21 | +7.39 | +12.87 |
| F16 | -122.382 | +0.41 | +7.77 | +13.08 |
| F17 | -121.986 | +0.02 | +11.93 | +13.24 |
| F18 | -123.171 | +1.20 | +6.67 | +12.71 |
| F19 | -122.200 | +0.23 | +12.18 | +13.55 |
| F20 | -123.229 | +1.26 | +7.43 | +13.12 |
| F21 | -121.888 | -0.08 | +14.14 | +16.85 |
| F22 | -121.710 | -0.26 | +14.85 | +18.26 |
| F23 | -121.690 | -0.28 | +14.44 | +17.69 |
| F24 | -121.747 | -0.22 | +13.60 | +15.96 |
| F25 | -120.407 | -1.56 | +9.57 | +11.63 |
| F26 | -121.596 | -0.37 | +14.38 | +17.65 |
| F27 | -121.417 | -0.55 | +8.34 | +12.18 |
| F28 | -123.033 | +1.06 | +6.53 | +11.11 |
| F29 | -121.677 | -0.29 | +9.93 | +14.91 |
| F30 | -121.951 | -0.02 | +8.86 | +15.07 |

The Madelung potentials are Ewald sums over point charges at the other nuclei. A higher one binds electrons more tightly, but it leaves out the atom's own charge and the shapes of its neighbours, so it need not follow small shifts. Their energy, E = ½ Σ qV, is -11.42 eV per atom with the Bader charges and -20.24 with the nominal ones.

## Thermal expansion and heat capacity of polymorph F3

The phonons here are calculated in the learned interatomic potential that was used for the structure search.

A harmonic crystal doesn't expand. A real one does because its frequencies change with strain, so that straining it can lower the phonons' free energy at the cost of some elastic energy. Two routes are taken. The first expands to first order about the static structure, which gives every direction. The second finds the least of the free energy over several volumes, which also gives the bulk modulus against temperature, but it keeps the static shape of the cell at each volume. Neither includes the change of frequency that the phonons' own amplitudes bring.

Polymorph F3's values are those of ordering F3-2 (P1, 38 atoms) alone. It stands for 100% of the weight at 300 K, which is its own and that of any other orderings that weren't calculated and are assigned to it. It is periodic, so disorder among the sites isn't included.

### Polymorph F3

The ordering (P1, 38 atoms) was taken from DFT and relaxed again in the learned potential, since phonons need a structure at rest in the forces that are used. Its volume went from 14.199 to 14.533 Å³ per atom, a change of 2.3%, and the furthest that an atom moved within the cell was 0.118 Å. The conventional cell is then a = 6.200, b = 7.607 and c = 12.213 Å, with α = 77.3°, β = 88.8° and γ = 79.5°.

The force constants come from moving each of the 38 atoms of the primitive cell by ±0.02 Å along three axes, in a supercell of 2774 atoms. On a mesh of 10×8×6 wave vectors, which avoids Γ, the frequencies reach 31.93 THz and average 10.44 THz. As interpolated, the lowest is imaginary, at 0.63i THz, and the 0.05% of the modes that are imaginary or under 0.1 THz are left out of every sum.

The softest interpolated modes were calculated again in supercells that hold their wave vectors, which are given in the conventional cell's reciprocal axes.

| q | Atoms in the supercell | Lowest mode as interpolated (THz) | Calculated directly (THz) |
| --- | --- | --- | --- |
| (0, 0, 1/2) | 76 | 0.87i | 0.34 |

The mesh's modes are spread as follows, per atom of the crystal. Each mode is divided among the elements by their shares of its kinetic energy.

| Frequency (THz) | All | F | Si | Se | Y |
| --- | --- | --- | --- | --- | --- |
| 0.00 to 1.06 | 0.0913 | 0.0576 | 0.0043 | 0.0248 | 0.0047 |
| 1.06 to 2.13 | 0.2795 | 0.1974 | 0.0184 | 0.0524 | 0.0114 |
| 2.13 to 3.19 | 0.2588 | 0.2031 | 0.0087 | 0.0339 | 0.0130 |
| 3.19 to 4.26 | 0.1965 | 0.1600 | 0.0072 | 0.0124 | 0.0169 |
| 4.26 to 5.32 | 0.1269 | 0.0996 | 0.0064 | 0.0063 | 0.0146 |
| 5.32 to 6.39 | 0.1559 | 0.1105 | 0.0053 | 0.0041 | 0.0360 |
| 6.39 to 7.45 | 0.1223 | 0.0954 | 0.0020 | 0.0065 | 0.0184 |
| 7.45 to 8.52 | 0.1624 | 0.1393 | 0.0007 | 0.0058 | 0.0166 |
| 8.52 to 9.58 | 0.1316 | 0.1221 | 0.0007 | 0.0027 | 0.0061 |
| 9.58 to 10.64 | 0.1118 | 0.1002 | 0.0006 | 0.0067 | 0.0044 |
| 10.64 to 11.71 | 0.2151 | 0.1754 | 0.0143 | 0.0206 | 0.0048 |
| 11.71 to 12.77 | 0.1988 | 0.1831 | 0.0037 | 0.0090 | 0.0030 |
| 12.77 to 13.84 | 0.1058 | 0.0980 | 0.0029 | 0.0012 | 0.0036 |
| 13.84 to 14.90 | 0.1076 | 0.0947 | 0.0098 | 0.0023 | 0.0008 |
| 14.90 to 15.97 | 0.1553 | 0.1317 | 0.0183 | 0.0033 | 0.0020 |
| 15.97 to 17.03 | 0.0530 | 0.0472 | 0.0019 | 0.0034 | 0.0005 |
| 18.10 to 19.16 | 0.0263 | 0.0218 | 0.0001 | 0.0043 | 0.0001 |
| 19.16 to 20.22 | 0.0461 | 0.0370 | 0.0044 | 0.0045 | 0.0001 |
| 20.22 to 21.29 | 0.0594 | 0.0434 | 0.0155 | 0.0003 | 0.0002 |
| 21.29 to 22.35 | 0.1001 | 0.0679 | 0.0198 | 0.0123 | 0.0002 |
| 22.35 to 23.42 | 0.1079 | 0.0754 | 0.0170 | 0.0153 | 0.0002 |
| 23.42 to 24.48 | 0.0549 | 0.0447 | 0.0066 | 0.0036 | 0.0001 |
| 24.48 to 25.55 | 0.0263 | 0.0116 | 0.0142 | 0.0005 | 0.0001 |
| 25.55 to 26.61 | 0.0263 | 0.0116 | 0.0145 | 0.0002 | 0.0001 |
| 29.80 to 30.87 | 0.0263 | 0.0132 | 0.0131 | 0.0000 | 0.0000 |
| 30.87 to 31.93 | 0.0526 | 0.0259 | 0.0267 | 0.0000 | 0.0000 |

#### Heat capacity and entropy

With x = hν/kT, a mode adds k·x²eˣ/(eˣ − 1)² to the heat capacity, k[x/(eˣ − 1) − ln(1 − e⁻ˣ)] to the entropy, and hν/2 + kT ln(1 − e⁻ˣ) to the free energy. These are averaged over the mesh, and given per atom. The mean square frequency is 166.06 THz², which corresponds to a Debye temperature of (h/k)·√(5⟨ν²⟩/3) = 798 K.

| T (K) | Free energy (meV) | Energy (meV) | Entropy (k) | Cv (k) | Cv (J/(g K)) |
| --- | --- | --- | --- | --- | --- |
| 0 | 64.75 | 64.75 | 0.0000 | 0.0000 | 0.0000 |
| 30 | 64.58 | 65.09 | 0.1960 | 0.3410 | 0.1008 |
| 40 | 64.36 | 65.44 | 0.3138 | 0.4822 | 0.1425 |
| 50 | 64.04 | 65.92 | 0.4352 | 0.6088 | 0.1799 |
| 75 | 62.78 | 67.53 | 0.7358 | 0.8858 | 0.2618 |
| 100 | 60.88 | 69.71 | 1.0252 | 1.1335 | 0.3350 |
| 125 | 58.37 | 72.40 | 1.3026 | 1.3577 | 0.4013 |
| 150 | 55.27 | 75.54 | 1.5682 | 1.5568 | 0.4602 |
| 200 | 47.43 | 82.98 | 2.0627 | 1.8816 | 0.5561 |
| 250 | 37.57 | 91.64 | 2.5100 | 2.1238 | 0.6278 |
| 300 | 25.87 | 101.20 | 2.9139 | 2.3039 | 0.6810 |
| 350 | 12.51 | 111.43 | 3.2796 | 2.4385 | 0.7208 |
| 400 | −2.35 | 122.16 | 3.6122 | 2.5403 | 0.7508 |
| 450 | −18.58 | 133.28 | 3.9161 | 2.6183 | 0.7739 |
| 500 | −36.06 | 144.70 | 4.1953 | 2.6790 | 0.7918 |
| 600 | −74.40 | 168.19 | 4.6919 | 2.7651 | 0.8173 |
| 700 | −116.73 | 192.27 | 5.1226 | 2.8214 | 0.8339 |
| 800 | −162.54 | 216.76 | 5.5021 | 2.8600 | 0.8453 |
| 900 | −211.44 | 241.53 | 5.8406 | 2.8874 | 0.8534 |
| 1000 | −263.11 | 266.50 | 6.1459 | 2.9075 | 0.8594 |

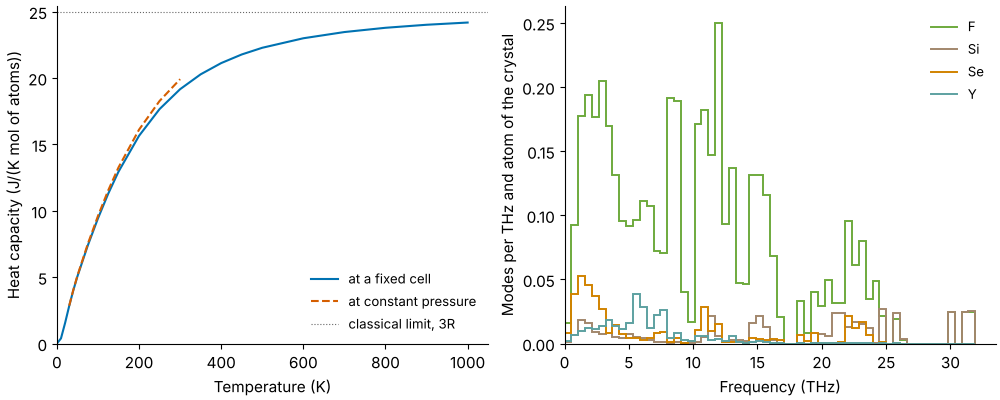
The lattice's heat capacity in F3 (left), and the density of the phonons from which it comes, divided among the elements by their shares of each mode's kinetic energy (right). The curve at constant pressure ends before the strain from warming passes 1.7% in the mean or 3% in one direction.

#### Stiffness

The cell was strained by ±0.6% in each of the six Voigt directions, with shears as engineering strains, and its atoms were relaxed each time. x, y and z are the Cartesian axes in which the conventional cell's unit vectors are a = (1.000, 0.000, 0.000), b = (0.183, 0.983, 0.000), c = (0.021, 0.220, 0.975). Stresses are in GPa, and positive in tension.

| Strain | xx | yy | zz | yz | xz | xy | Energy (meV/atom) | Largest shift (Å) |
| --- | --- | --- | --- | --- | --- | --- | --- | --- |
| +xx | 0.162 | 0.048 | 0.054 | −0.011 | 0.012 | −0.008 | 0.045 | 0.034 |
| −xx | −0.172 | −0.055 | −0.058 | 0.013 | −0.013 | 0.006 | 0.046 | 0.032 |
| +yy | 0.050 | 0.444 | 0.044 | 0.010 | −0.003 | 0.001 | 0.122 | 0.074 |
| −yy | −0.054 | −0.462 | −0.047 | −0.010 | 0.004 | 0.002 | 0.125 | 0.082 |
| +zz | 0.053 | 0.045 | 0.107 | 0.006 | 0.009 | 0.001 | 0.032 | 0.029 |
| −zz | −0.058 | −0.046 | −0.119 | −0.007 | −0.008 | −0.002 | 0.034 | 0.026 |
| +yz | −0.013 | 0.010 | 0.007 | 0.029 | 0.001 | −0.005 | 0.010 | 0.020 |
| −yz | 0.012 | −0.010 | −0.006 | −0.030 | 0.000 | 0.005 | 0.011 | 0.020 |
| +xz | 0.011 | −0.005 | 0.008 | 0.001 | 0.040 | −0.008 | 0.011 | 0.025 |
| −xz | −0.014 | 0.003 | −0.010 | −0.001 | −0.040 | 0.008 | 0.013 | 0.022 |
| +xy | −0.006 | 0.000 | 0.002 | −0.005 | −0.008 | 0.113 | 0.031 | 0.014 |
| −xy | 0.009 | 0.004 | −0.002 | 0.004 | 0.009 | −0.114 | 0.034 | 0.014 |

Each column of the stiffness is the difference between two such stresses over 0.012. So C₁₁ = (0.162 − (−0.172))/0.012 = 27.8 GPa. Making the matrix symmetric and giving it the relaxed structure's symmetry changes no entry by more than 0.2 GPa.

| C (GPa) | xx | yy | zz | yz | xz | xy |
| --- | --- | --- | --- | --- | --- | --- |
| xx | 27.8 | 8.6 | 9.3 | −2.1 | 2.1 | −1.2 |
| yy | 8.6 | 75.5 | 7.6 | 1.7 | −0.6 | −0.2 |
| zz | 9.3 | 7.6 | 18.9 | 1.1 | 1.5 | 0.3 |
| yz | −2.1 | 1.7 | 1.1 | 4.9 | 0.1 | −0.8 |
| xz | 2.1 | −0.6 | 1.5 | 0.1 | 6.7 | −1.4 |
| xy | −1.2 | −0.2 | 0.3 | −0.8 | −1.4 | 18.9 |

Its least eigenvalue is 4.3 GPa, so it resists every strain. Its inverse is the compliance S, and one over the sum of S's upper left nine entries is the static bulk modulus under even pressure, 14.5 GPa.

#### Grüneisen parameters

The force constants were calculated again in each of the twelve strained cells. A mode with eigenvector e and angular frequency ω then has γᵢ = −⟨e|∂D/∂εᵢ|e⟩/(2ω²) = −∂ln ω/∂εᵢ, where D is the dynamical matrix, and its volume parameter is the mean of γ along x, y and z. The optical modes at Γ are these. Modes within 0.005 THz share their mean. No separate long-range electric term is added to the phonons, so the splitting of longitudinal from transverse optical modes is missing at Γ and rough near it.

| Mode | THz | Mostly | γ xx | γ yy | γ zz | γ volume |
| --- | --- | --- | --- | --- | --- | --- |
| 4 | 0.48 | F 60% | 6.61 | 0.51 | 3.17 | 3.43 |
| 5 | 0.98 | F 60% | 2.56 | 0.05 | 1.05 | 1.22 |
| 6 | 1.16 | F 87% | 5.56 | 5.85 | 4.27 | 5.23 |
| 7 | 1.19 | F 71% | 2.38 | 2.54 | 3.75 | 2.89 |
| 8 | 1.35 | F 62% | 2.83 | 2.06 | 5.41 | 3.43 |
| 9 | 1.39 | F 64% | 1.76 | −1.07 | 4.67 | 1.78 |
| 10 | 1.55 | F 78% | 0.91 | −0.11 | 4.28 | 1.69 |
| 11 | 1.73 | F 77% | 3.14 | 4.36 | 3.94 | 3.81 |
| 12 | 1.80 | F 78% | 3.13 | 3.21 | 4.25 | 3.53 |
| 13 | 1.84 | F 83% | 2.67 | 4.33 | 4.30 | 3.77 |
| 14 | 1.94 | F 80% | 2.83 | 3.19 | 3.73 | 3.25 |
| 15 | 2.10 | F 73% | 2.48 | 3.27 | 2.42 | 2.72 |
| 16 | 2.26 | F 81% | 1.42 | 1.12 | 1.07 | 1.20 |
| 17 | 2.36 | F 55% | 0.90 | 1.29 | 2.34 | 1.51 |
| 18 | 2.46 | F 76% | 0.53 | 0.57 | 1.32 | 0.81 |
| 19 | 2.53 | F 89% | 2.21 | 2.45 | 2.04 | 2.23 |
| 20 | 2.60 | F 74% | 0.98 | 1.06 | 0.85 | 0.97 |
| 21 | 2.77 | F 89% | 2.10 | 1.73 | 3.19 | 2.34 |
| 22 | 2.84 | F 73% | −0.06 | 0.86 | 1.68 | 0.83 |
| 23 | 2.97 | F 86% | 1.69 | 2.28 | 2.54 | 2.17 |
| 24 | 2.98 | F 73% | 1.51 | 0.90 | 1.74 | 1.38 |
| 25 | 3.21 | F 86% | 1.59 | 1.37 | 1.82 | 1.59 |
| 26 | 3.33 | F 90% | 1.21 | 1.52 | 1.17 | 1.30 |
| 27 | 3.41 | F 81% | 0.63 | 0.76 | 1.08 | 0.82 |
| 28 | 3.59 | F 69% | 0.09 | 0.27 | 0.60 | 0.32 |
| 29 | 3.77 | F 84% | 0.92 | 0.98 | 0.77 | 0.89 |
| 30 | 3.97 | F 77% | 0.73 | 1.68 | 1.36 | 1.25 |
| 31 | 4.26 | F 75% | −0.24 | 0.71 | 0.70 | 0.39 |
| 32 | 4.29 | F 80% | 1.13 | 0.76 | 0.80 | 0.90 |
| 33 | 4.47 | F 93% | 0.28 | 0.51 | 0.40 | 0.40 |
| 34 | 4.78 | F 84% | 1.54 | 0.45 | 0.58 | 0.86 |
| 35 | 4.91 | F 89% | 1.04 | −0.39 | 0.30 | 0.32 |
| 36 | 5.25 | F 72% | 0.13 | 1.24 | 0.45 | 0.61 |
| 37 | 5.42 | F 65% | 0.29 | 0.41 | 0.51 | 0.40 |
| 38 | 5.48 | F 59% | 0.35 | 0.80 | 0.66 | 0.61 |
| 39 | 5.81 | F 77% | 0.91 | 0.22 | 0.22 | 0.45 |
| 40 | 5.91 | F 58% | 0.82 | 0.29 | 0.26 | 0.46 |
| 41 | 5.98 | F 71% | −0.09 | 1.93 | 0.11 | 0.65 |
| 42 | 6.22 | F 90% | 0.25 | 0.13 | 0.41 | 0.26 |
| 43 | 6.40 | F 90% | 0.70 | 1.11 | 0.49 | 0.77 |
| 44 | 6.56 | F 91% | 0.23 | 0.38 | 0.24 | 0.28 |
| 45 | 6.81 | F 74% | 0.16 | 0.80 | 0.28 | 0.41 |
| 46 | 6.97 | F 52% | 0.17 | 0.91 | 0.17 | 0.42 |
| 47 | 7.17 | F 56% | 0.39 | 1.07 | 0.35 | 0.61 |
| 48 | 7.40 | F 80% | 0.32 | 0.79 | 0.56 | 0.56 |
| 49 | 7.62 | F 82% | 0.51 | 1.03 | 0.29 | 0.61 |
| 50 | 8.01 | F 94% | 0.00 | 0.53 | 0.21 | 0.25 |
| 51 | 8.07 | F 99% | 0.16 | 0.29 | 0.24 | 0.23 |
| 52 | 8.22 | F 99% | 0.04 | 0.30 | 0.30 | 0.21 |
| 53 | 8.24 | F 97% | 0.04 | 0.41 | 0.30 | 0.25 |
| 54 | 8.57 | F 89% | 0.59 | 0.14 | 0.66 | 0.46 |
| 55 | 8.73 | F 93% | 0.58 | 0.13 | 0.26 | 0.32 |
| 56 | 8.84 | F 91% | 0.59 | 0.09 | 0.26 | 0.31 |
| 57 | 8.97 | F 96% | 0.73 | 0.20 | 0.25 | 0.39 |
| 58 | 9.25 | F 90% | 0.92 | 0.10 | 0.26 | 0.43 |
| 59 | 10.10 | F 77% | −0.06 | 0.39 | 0.23 | 0.19 |
| 60 | 10.29 | F 98% | 0.18 | 0.35 | 0.44 | 0.32 |
| 61 | 10.46 | F 86% | 0.18 | 0.51 | 0.11 | 0.27 |
| 62 | 10.59 | F 94% | 0.21 | 0.06 | 0.40 | 0.22 |
| 63 | 10.68 | F 88% | 0.23 | 0.51 | 0.13 | 0.29 |
| 64 | 10.70 | F 91% | 0.22 | 0.48 | 0.17 | 0.29 |
| 65 | 10.78 | F 80% | 0.20 | 0.42 | 0.17 | 0.27 |
| 66 | 10.99 | F 76% | 0.23 | 0.30 | 0.10 | 0.21 |
| 67 | 11.03 | F 77% | 0.36 | 0.47 | 0.03 | 0.29 |
| 68 | 11.36 | F 79% | 0.12 | 0.12 | 0.07 | 0.10 |
| 69 | 11.50 | F 80% | −0.01 | 0.07 | 0.07 | 0.04 |
| 70 | 11.54 | F 83% | 0.02 | 0.05 | 0.02 | 0.03 |
| 71 | 11.66 | F 94% | 0.08 | 0.16 | 0.08 | 0.11 |
| 72 | 11.88 | F 88% | 0.06 | 0.30 | 0.15 | 0.17 |
| 73 | 11.90 | F 83% | 0.07 | 0.18 | 0.10 | 0.11 |
| 74 | 11.95 | F 94% | 0.11 | 0.18 | 0.11 | 0.13 |
| 75 | 12.10 | F 88% | 0.18 | 0.42 | 0.11 | 0.23 |
| 76 | 12.15 | F 95% | 0.14 | 0.31 | 0.18 | 0.21 |
| 77 | 12.25 | F 99% | 0.02 | 0.41 | 0.10 | 0.18 |
| 78 | 12.53 | F 95% | 0.11 | 0.53 | 0.08 | 0.24 |
| 79 | 12.79 | F 96% | 0.26 | 0.19 | 0.15 | 0.20 |
| 80 | 13.04 | F 95% | 0.46 | 0.28 | 0.09 | 0.28 |
| 81 | 13.26 | F 95% | 0.57 | 0.17 | 0.13 | 0.29 |
| 82 | 13.36 | F 95% | 0.24 | 0.20 | 0.52 | 0.32 |
| 83 | 14.31 | F 87% | 0.34 | 0.70 | 0.11 | 0.38 |
| 84 | 14.35 | F 91% | 0.34 | 0.22 | 0.02 | 0.19 |
| 85 | 14.49 | F 76% | 0.10 | 0.52 | −0.09 | 0.17 |
| 86 | 14.71 | F 84% | 0.22 | 0.40 | 0.07 | 0.23 |
| 87 | 14.97 | F 82% | 0.17 | 0.42 | 0.03 | 0.21 |
| 88 | 15.02 | F 79% | 0.12 | 0.52 | 0.02 | 0.22 |
| 89 | 15.15 | F 78% | 0.28 | 0.77 | 0.06 | 0.37 |
| 90 | 15.36 | F 89% | −0.09 | 0.94 | 0.08 | 0.31 |
| 91 | 15.68 | F 88% | 0.11 | 0.46 | 0.03 | 0.20 |
| 92 | 15.94 | F 86% | 0.06 | 0.52 | 0.04 | 0.21 |
| 93 | 16.24 | F 97% | 0.15 | 0.41 | 0.05 | 0.20 |
| 94 | 17.00 | F 94% | 0.17 | 1.10 | 0.11 | 0.46 |
| 95 | 18.57 | F 82% | −0.07 | 0.10 | −0.15 | −0.04 |
| 96 | 19.51 | F 82% | 0.00 | −0.49 | 0.11 | −0.13 |
| 97 | 20.03 | F 75% | 0.13 | 0.65 | −0.03 | 0.25 |
| 98 | 20.74 | F 87% | 0.20 | 0.66 | 0.08 | 0.31 |
| 99 | 21.05 | F 50% | 0.22 | 1.25 | 0.04 | 0.50 |
| 100 | 21.27 | F 58% | 0.25 | 0.76 | 0.09 | 0.37 |
| 101 | 21.51 | F 51% | 0.24 | 0.78 | 0.07 | 0.36 |
| 102 | 21.96 | F 66% | 0.31 | 0.11 | 0.03 | 0.15 |
| 103 | 22.05 | F 57% | 0.37 | 0.29 | 0.05 | 0.24 |
| 104 | 22.24 | F 75% | 0.09 | 0.03 | 0.00 | 0.04 |
| 105 | 22.37 | F 78% | 0.06 | −0.10 | 0.18 | 0.05 |
| 106 | 22.77 | F 78% | −0.04 | −0.07 | −0.07 | −0.06 |
| 107 | 23.14 | F 81% | 0.07 | 0.05 | 0.16 | 0.09 |
| 108 | 23.36 | F 81% | 0.10 | −0.02 | 0.05 | 0.04 |
| 109 | 24.08 | F 99% | 0.03 | 0.05 | 0.02 | 0.03 |
| 110 | 24.55 | Si 53% | 0.10 | 0.16 | 0.10 | 0.12 |
| 111 | 25.92 | Si 56% | −0.02 | −0.03 | 0.09 | 0.01 |
| 112 | 30.11 | F 50% | 0.04 | 0.26 | −0.08 | 0.07 |
| 113 | 30.98 | Si 50% | 0.02 | −0.09 | 0.06 | 0.00 |
| 114 | 31.56 | Si 50% | −0.02 | −0.09 | 0.04 | −0.02 |

Over the whole mesh, with the branches numbered by frequency at each wave vector:

| Branch | Range (THz) | Mean γ | Its standard deviation | Heat capacity at 300 K (k) | Mostly |
| --- | --- | --- | --- | --- | --- |
| 1 | 0.63i to 0.76 | 3.08 | 4.15 | 0.945 | F 60% |
| 2 | 0.17 to 0.96 | 2.18 | 1.61 | 0.999 | F 61% |
| 3 | 0.30 to 1.12 | 2.88 | 1.00 | 0.998 | F 66% |
| 4 | 0.56 to 1.25 | 2.83 | 0.75 | 0.998 | F 66% |
| 5 | 0.81 to 1.33 | 2.57 | 0.80 | 0.997 | F 67% |
| 6 | 1.05 to 1.39 | 2.76 | 0.75 | 0.996 | F 68% |
| 7 | 1.19 to 1.47 | 2.42 | 0.48 | 0.996 | F 71% |
| 8 | 1.31 to 1.58 | 2.52 | 0.54 | 0.995 | F 69% |
| 9 | 1.40 to 1.68 | 2.66 | 0.48 | 0.995 | F 69% |
| 10 | 1.49 to 1.85 | 2.78 | 0.58 | 0.994 | F 70% |
| 11 | 1.60 to 1.89 | 2.57 | 0.53 | 0.993 | F 71% |
| 12 | 1.75 to 2.05 | 2.72 | 0.69 | 0.992 | F 74% |
| 13 | 1.84 to 2.11 | 2.94 | 0.70 | 0.992 | F 75% |
| 14 | 1.91 to 2.17 | 2.87 | 0.44 | 0.991 | F 72% |
| 15 | 1.99 to 2.35 | 2.14 | 0.61 | 0.990 | F 76% |
| 16 | 2.21 to 2.45 | 1.87 | 0.44 | 0.989 | F 76% |
| 17 | 2.29 to 2.54 | 1.69 | 0.43 | 0.988 | F 73% |
| 18 | 2.41 to 2.65 | 1.72 | 0.43 | 0.987 | F 76% |
| 19 | 2.48 to 2.72 | 1.36 | 0.71 | 0.986 | F 78% |
| 20 | 2.56 to 2.83 | 1.28 | 0.44 | 0.984 | F 80% |
| 21 | 2.73 to 2.91 | 1.49 | 0.59 | 0.983 | F 83% |
| 22 | 2.83 to 2.99 | 1.13 | 0.45 | 0.982 | F 81% |
| 23 | 2.88 to 3.12 | 1.30 | 0.49 | 0.981 | F 81% |
| 24 | 2.98 to 3.24 | 1.23 | 0.32 | 0.980 | F 81% |
| 25 | 3.17 to 3.32 | 1.55 | 0.44 | 0.978 | F 85% |
| 26 | 3.29 to 3.46 | 1.05 | 0.38 | 0.976 | F 84% |
| 27 | 3.38 to 3.61 | 0.70 | 0.32 | 0.975 | F 83% |
| 28 | 3.53 to 3.75 | 0.74 | 0.33 | 0.972 | F 80% |
| 29 | 3.61 to 3.93 | 0.72 | 0.25 | 0.970 | F 81% |
| 30 | 3.82 to 4.13 | 0.99 | 0.22 | 0.967 | F 78% |
| 31 | 3.98 to 4.30 | 0.82 | 0.25 | 0.964 | F 79% |
| 32 | 4.12 to 4.38 | 0.66 | 0.20 | 0.963 | F 79% |
| 33 | 4.27 to 4.63 | 0.72 | 0.16 | 0.959 | F 81% |
| 34 | 4.54 to 4.85 | 0.81 | 0.17 | 0.954 | F 81% |
| 35 | 4.79 to 4.96 | 0.56 | 0.18 | 0.951 | F 79% |
| 36 | 4.91 to 5.27 | 0.61 | 0.17 | 0.947 | F 75% |
| 37 | 5.15 to 5.51 | 0.67 | 0.23 | 0.941 | F 65% |
| 38 | 5.39 to 5.67 | 0.53 | 0.18 | 0.936 | F 65% |
| 39 | 5.64 to 5.82 | 0.50 | 0.20 | 0.933 | F 68% |
| 40 | 5.77 to 6.07 | 0.53 | 0.13 | 0.929 | F 71% |
| 41 | 5.99 to 6.22 | 0.46 | 0.20 | 0.924 | F 66% |
| 42 | 6.19 to 6.30 | 0.21 | 0.17 | 0.920 | F 88% |
| 43 | 6.31 to 6.50 | 0.63 | 0.16 | 0.916 | F 79% |
| 44 | 6.53 to 6.64 | 0.28 | 0.07 | 0.913 | F 90% |
| 45 | 6.82 to 7.00 | 0.26 | 0.06 | 0.905 | F 85% |
| 46 | 7.00 to 7.23 | 0.36 | 0.09 | 0.898 | F 64% |
| 47 | 7.20 to 7.55 | 0.51 | 0.08 | 0.891 | F 71% |
| 48 | 7.40 to 7.71 | 0.55 | 0.10 | 0.886 | F 64% |
| 49 | 7.62 to 7.86 | 0.55 | 0.09 | 0.882 | F 68% |
| 50 | 8.01 to 8.11 | 0.25 | 0.04 | 0.873 | F 95% |
| 51 | 8.06 to 8.12 | 0.26 | 0.02 | 0.871 | F 98% |
| 52 | 8.16 to 8.23 | 0.26 | 0.03 | 0.868 | F 97% |
| 53 | 8.21 to 8.30 | 0.27 | 0.03 | 0.867 | F 97% |
| 54 | 8.54 to 8.69 | 0.34 | 0.11 | 0.856 | F 93% |
| 55 | 8.64 to 8.77 | 0.37 | 0.08 | 0.853 | F 90% |
| 56 | 8.80 to 8.88 | 0.31 | 0.04 | 0.848 | F 94% |
| 57 | 8.88 to 9.04 | 0.34 | 0.04 | 0.845 | F 95% |
| 58 | 9.00 to 9.24 | 0.46 | 0.05 | 0.839 | F 92% |
| 59 | 10.03 to 10.29 | 0.19 | 0.04 | 0.807 | F 81% |
| 60 | 10.29 to 10.44 | 0.31 | 0.04 | 0.800 | F 96% |
| 61 | 10.43 to 10.51 | 0.24 | 0.06 | 0.796 | F 86% |
| 62 | 10.53 to 10.65 | 0.27 | 0.03 | 0.792 | F 95% |
| 63 | 10.61 to 10.71 | 0.32 | 0.04 | 0.789 | F 92% |
| 64 | 10.69 to 10.77 | 0.33 | 0.03 | 0.786 | F 87% |
| 65 | 10.79 to 10.99 | 0.19 | 0.07 | 0.782 | F 78% |
| 66 | 10.92 to 11.05 | 0.18 | 0.05 | 0.778 | F 77% |
| 67 | 11.01 to 11.26 | 0.25 | 0.09 | 0.773 | F 77% |
| 68 | 11.27 to 11.51 | 0.04 | 0.05 | 0.765 | F 78% |
| 69 | 11.33 to 11.58 | 0.05 | 0.04 | 0.762 | F 79% |
| 70 | 11.49 to 11.66 | 0.06 | 0.03 | 0.757 | F 83% |
| 71 | 11.64 to 11.79 | 0.11 | 0.03 | 0.752 | F 91% |
| 72 | 11.76 to 11.96 | 0.16 | 0.04 | 0.747 | F 83% |
| 73 | 11.86 to 12.06 | 0.14 | 0.03 | 0.744 | F 92% |
| 74 | 11.96 to 12.10 | 0.16 | 0.02 | 0.740 | F 92% |
| 75 | 12.09 to 12.16 | 0.21 | 0.02 | 0.738 | F 91% |
| 76 | 12.16 to 12.25 | 0.19 | 0.02 | 0.735 | F 97% |
| 77 | 12.22 to 12.38 | 0.22 | 0.05 | 0.732 | F 97% |
| 78 | 12.54 to 12.82 | 0.27 | 0.06 | 0.718 | F 94% |
| 79 | 12.77 to 12.99 | 0.20 | 0.06 | 0.712 | F 93% |
| 80 | 12.89 to 13.06 | 0.30 | 0.03 | 0.706 | F 94% |
| 81 | 13.14 to 13.33 | 0.28 | 0.02 | 0.697 | F 93% |
| 82 | 13.32 to 13.61 | 0.33 | 0.04 | 0.688 | F 91% |
| 83 | 14.16 to 14.40 | 0.34 | 0.04 | 0.659 | F 95% |
| 84 | 14.36 to 14.54 | 0.22 | 0.04 | 0.653 | F 87% |
| 85 | 14.46 to 14.67 | 0.20 | 0.04 | 0.648 | F 88% |
| 86 | 14.62 to 14.80 | 0.23 | 0.06 | 0.643 | F 83% |
| 87 | 14.85 to 15.03 | 0.23 | 0.05 | 0.634 | F 81% |
| 88 | 15.00 to 15.25 | 0.31 | 0.05 | 0.627 | F 82% |
| 89 | 15.15 to 15.40 | 0.30 | 0.06 | 0.622 | F 83% |
| 90 | 15.33 to 15.62 | 0.28 | 0.11 | 0.614 | F 88% |
| 91 | 15.57 to 15.81 | 0.15 | 0.07 | 0.607 | F 87% |
| 92 | 15.67 to 16.08 | 0.22 | 0.09 | 0.600 | F 87% |
| 93 | 15.85 to 16.51 | 0.20 | 0.11 | 0.592 | F 92% |
| 94 | 16.20 to 17.01 | 0.39 | 0.06 | 0.576 | F 86% |
| 95 | 18.54 to 18.74 | −0.02 | 0.01 | 0.502 | F 83% |
| 96 | 19.46 to 19.68 | −0.11 | 0.01 | 0.470 | F 82% |
| 97 | 20.04 to 20.28 | 0.25 | 0.02 | 0.448 | F 79% |
| 98 | 20.69 to 20.77 | 0.31 | 0.02 | 0.430 | F 92% |
| 99 | 20.91 to 21.25 | 0.42 | 0.10 | 0.419 | F 52% |
| 100 | 21.27 to 21.69 | 0.43 | 0.06 | 0.408 | F 54% |
| 101 | 21.56 to 21.98 | 0.14 | 0.07 | 0.394 | F 72% |
| 102 | 21.90 to 22.21 | 0.10 | 0.04 | 0.389 | F 72% |
| 103 | 22.11 to 22.50 | 0.09 | 0.05 | 0.380 | F 74% |
| 104 | 22.25 to 22.72 | 0.09 | 0.07 | 0.372 | F 66% |
| 105 | 22.38 to 23.25 | 0.13 | 0.08 | 0.363 | F 65% |
| 106 | 22.78 to 23.31 | 0.12 | 0.05 | 0.355 | F 74% |
| 107 | 23.14 to 23.56 | 0.13 | 0.03 | 0.349 | F 72% |
| 108 | 23.36 to 23.89 | 0.14 | 0.07 | 0.344 | F 67% |
| 109 | 24.08 to 24.09 | 0.03 | 0.00 | 0.329 | F 99% |
| 110 | 24.49 to 24.88 | 0.14 | 0.01 | 0.314 | Si 54% |
| 111 | 25.79 to 26.53 | 0.02 | 0.01 | 0.280 | Si 55% |
| 112 | 30.01 to 30.29 | 0.08 | 0.00 | 0.191 | F 50% |
| 113 | 30.91 to 31.26 | 0.00 | 0.01 | 0.175 | Si 50% |
| 114 | 31.57 to 31.93 | −0.02 | 0.01 | 0.162 | Si 51% |

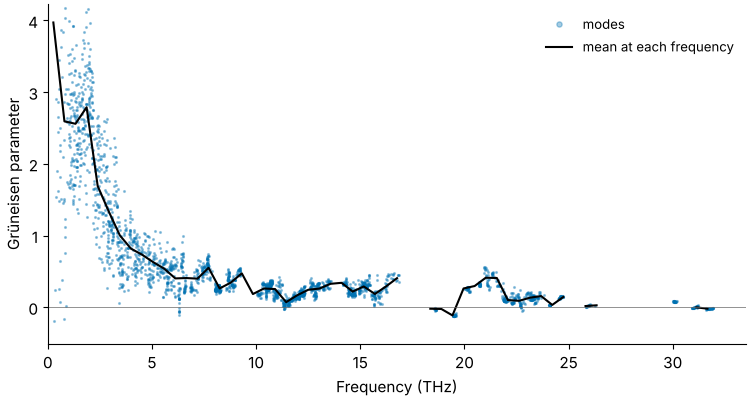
The volume Grüneisen parameters of 2,500 modes of F3 picked at random from the mesh, of which 14 lie outside the plot. A positive one softens as the crystal swells. Modes with a negative one hold 2.0% of the heat capacity at 300 K.

#### Expansion to first order

Warming at a fixed cell builds up a thermal pressure, positive in compression, whose slope with temperature is Σ c·γᵢ/V over the modes, where c is a mode's heat capacity. Letting the cell yield turns that into α = S·Σ c·γ/V. At 300 K, Cv = 2.3039 k per atom and V = 14.533 Å³ per atom, so Cv/V = 2.1887 MPa/K.

| Direction | γ, weighted by heat capacity | Thermal pressure's slope (MPa/K) | α (10⁻⁶/K) |
| --- | --- | --- | --- |
| xx | 0.807 | 1.767 | 26.42 |
| yy | 0.854 | 1.868 | 12.03 |
| zz | 0.972 | 2.127 | 99.89 |
| yz | −0.036 | −0.079 | −31.80 |
| xz | −0.024 | −0.052 | −39.01 |
| xy | −0.059 | −0.129 | −10.73 |

The first three add up to a volume coefficient of 138.3×10⁻⁶/K, and the shears are engineering strains. The tensor's principal values are 5.1, 26.4, 106.9×10⁻⁶/K. Zero-point motion alone swells the static cell by 1.25% in volume. The heat capacity at constant pressure adds T·V·α·C·α, which is 0.0908 k per atom at 300 K.

| T (K) | γ = αBV/Cv | α along a (10⁻⁶/K) | along b | along c | α volume | Volume over the static one (%) | Cp (J/(K mol of atoms)) |
| --- | --- | --- | --- | --- | --- | --- | --- |
| 30 | 2.723 | 9.83 | 0.74 | 39.25 | 60.80 | 1.330 | 2.851 |
| 40 | 2.437 | 12.02 | 1.75 | 50.66 | 76.95 | 1.400 | 4.043 |
| 50 | 2.218 | 13.79 | 2.63 | 58.69 | 88.40 | 1.483 | 5.116 |
| 75 | 1.824 | 17.09 | 4.37 | 70.46 | 105.78 | 1.728 | 7.481 |
| 100 | 1.557 | 19.38 | 5.67 | 76.61 | 115.60 | 2.005 | 9.606 |
| 125 | 1.372 | 21.07 | 6.71 | 80.30 | 122.00 | 2.303 | 11.539 |
| 150 | 1.241 | 22.38 | 7.58 | 82.70 | 126.52 | 2.614 | 13.265 |
| 200 | 1.075 | 24.26 | 8.93 | 85.50 | 132.42 | 3.263 | 16.109 |
| 250 | 0.978 | 25.52 | 9.90 | 87.01 | 136.00 | 3.934 | 18.268 |
| 300 | 0.917 | 26.40 | 10.60 | 87.91 | 138.34 | 4.621 | 19.910 |

Under 30 K the mesh is too coarse for the few modes that count. By 350 K the strain from warming has passed 1.7% in the mean or 3% in one direction, and a theory of first order gives no value.

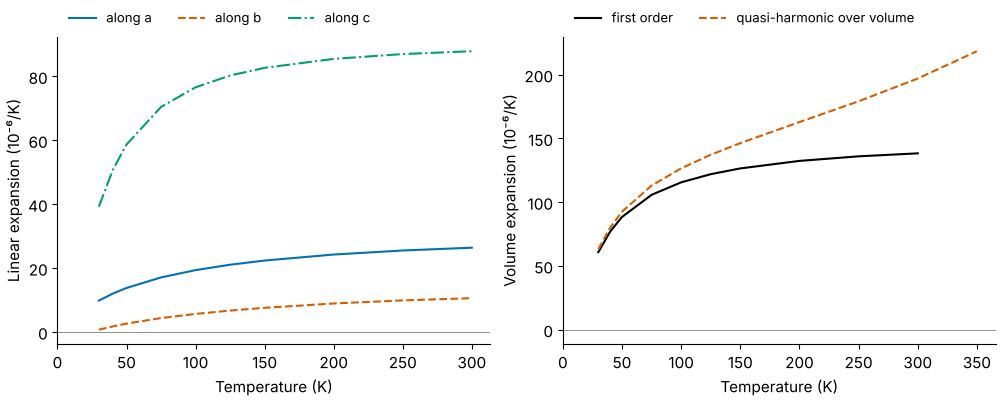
The coefficients of thermal expansion of F3, along the conventional cell's axes to first order (left) and of its volume (right). The first-order curves end before the strain from warming passes 1.7% in the mean or 3% in one direction. The quasi-harmonic curve ends where its least free energy leaves the volumes in the fit, or at 1,000 K.

#### The quasi-harmonic approximation over volume

At each of these volumes the cell's shape and the atoms were relaxed in the static potential, and the phonons were calculated again. Energies are in meV per atom, the static one being measured from the static minimum.

| Change (%) | Volume (Å³/atom) | Static energy | Static pressure (GPa) | Lowest mode (THz) | Mean (THz) | Phonons' free energy at 0 K | 300 K | 600 K | 900 K | In the fit |
| --- | --- | --- | --- | --- | --- | --- | --- | --- | --- | --- |
| −3.5 | 14.024 | 0.93 | 0.626 | 0.61i | 10.544 | 65.41 | 27.98 | −70.41 | −205.52 | yes |
| −2.0 | 14.242 | 0.29 | 0.329 | 0.61i | 10.495 | 65.11 | 27.07 | −72.11 | −208.04 | yes |
| −1.0 | 14.388 | 0.07 | 0.155 | 0.62i | 10.465 | 64.92 | 26.46 | −73.27 | −209.76 | yes |
| 0.0 | 14.533 | 0.00 | 0.000 | 0.62i | 10.438 | 64.75 | 25.88 | −74.38 | −211.40 | yes |
| 1.0 | 14.678 | 0.06 | −0.136 | 0.63i | 10.412 | 64.59 | 25.28 | −75.52 | −213.10 | yes |
| 2.0 | 14.824 | 0.24 | −0.251 | 0.65i | 10.389 | 64.45 | 24.68 | −76.68 | −214.83 | yes |
| 3.5 | 15.042 | 0.68 | −0.385 | 0.65i | 10.361 | 64.28 | 23.88 | −78.24 | −217.14 | yes |
| 5.0 | 15.260 | 1.27 | −0.479 | 0.63i | 10.339 | 64.14 | 23.20 | −79.55 | −219.09 | yes |
| 7.0 | 15.550 | 2.22 | −0.562 | 0.61i | 10.315 | 63.99 | 22.38 | −81.15 | −221.45 | yes |
| 9.5 | 15.914 | 3.55 | −0.599 | 0.61i | 10.295 | 63.87 | 21.53 | −82.78 | −223.85 | no |

Modes that are imaginary or under 0.1 THz are left out of the sums, and take their entropy with them. So the fit uses the longest run of volumes round the static one in which a real lowest mode keeps a third of its frequency, the share that is left out changes by under 0.05%, the cell relaxed, and the results lie on smooth curves.

The static energy is fitted by a third-order Birch–Murnaghan curve, which gives the calculated pressures within 0.02 GPa, and the phonons' free energy by a parabola, which misses it at 300 K by at most 0.060 meV per atom. Their sum F is least at the equilibrium volume. There B = V·∂²F/∂V², α = (∂s/∂V)/B with s the entropy, and Cp = Cv + T·V·B·α².

| T (K) | Volume (Å³/atom) | B (GPa) | α volume (10⁻⁶/K) | The same to first order | Cp (J/(K mol of atoms)) |
| --- | --- | --- | --- | --- | --- |
| 0 | 14.7061 | 13.7 | 0.0 | 0.0 | 0.000 |
| 50 | 14.7416 | 13.1 | 92.5 | 88.4 | 5.196 |
| 75 | 14.7797 | 12.7 | 113.0 | 105.8 | 7.548 |
| 100 | 14.8240 | 12.2 | 126.6 | 115.6 | 9.669 |
| 125 | 14.8732 | 11.7 | 137.2 | 122.0 | 11.603 |
| 150 | 14.9259 | 11.2 | 146.4 | 126.5 | 13.332 |
| 200 | 15.0418 | 10.1 | 162.9 | 132.4 | 16.190 |
| 250 | 15.1712 | 9.1 | 179.2 | 136.0 | 18.376 |
| 300 | 15.3142 | 8.0 | 197.1 | 138.3 | 20.057 |
| 350 | 15.4741 | 6.9 | 218.5 | none | 21.381 |

By 400 K the least free energy has left the volumes in the fit, and no value is given.

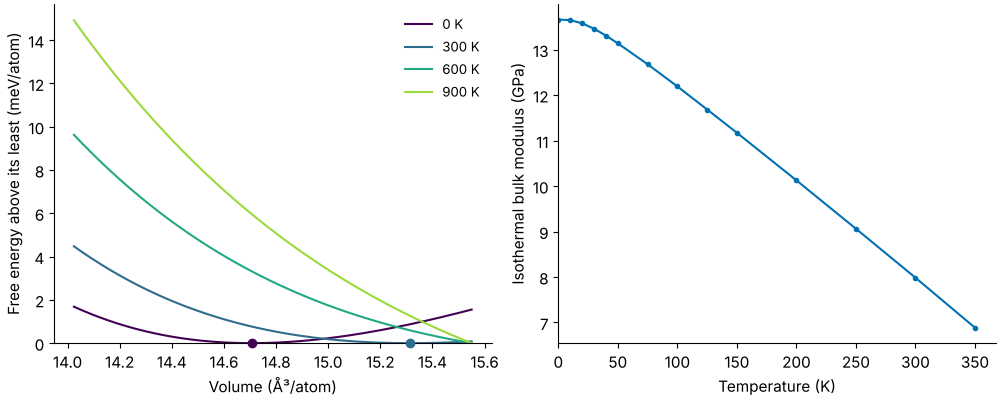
The fitted quasi-harmonic free energy of F3 against volume, each curve measured from its own lowest value, with a dot on each minimum that lies inside the range (left). The bulk modulus is the curvature at the minimum (right).

#### Error bars

The first-order calculation was repeated with a supercell of 1254 atoms, a mesh of 8×6×4 and strains of ±1.0%. Its lowest mode is 0.69i THz. At 300 K the two runs give the following.

| Run | α along a (10⁻⁶/K) | along b | along c | α volume | γ = αBV/Cv | Static B (GPa) | Cp (J/(K mol of atoms)) | Entropy (J/(K mol of atoms)) |
| --- | --- | --- | --- | --- | --- | --- | --- | --- |
| Main | 26.40 | 10.60 | 87.91 | 138.34 | 0.92 | 14.51 | 19.91 | 24.23 |
| Repeated | 22.15 | 14.46 | 88.32 | 141.47 | 0.94 | 14.52 | 19.95 | 24.20 |

The fit over volume was repeated without an outer volume.

| Fit | B (GPa) | α volume (10⁻⁶/K) |
| --- | --- | --- |
| All volumes | 7.98 | 197.05 |
| Without the smallest | 8.63 | 178.33 |

The potential was tested against r²SCAN+rVV10 in a cell of 38 atoms of F3, at rest and with every atom moved at random by about 0.06 Å along each axis, one way and then the opposite way. The part of the forces that changes sign is harmonic, and the part that keeps its sign is anharmonic.

| Part | DFT's rms force (eV/Å) | The potential's over DFT's, by least squares | Rms miss |
| --- | --- | --- | --- |
| Harmonic | 1.7214 | 0.98 | 3% |
| Anharmonic | 0.5750 | 0.99 | 2% |

Scaling each set of constants to match DFT gives a further row. The expansion goes as the cubic constants over the square of the harmonic ones, γ as their plain ratio, B as the harmonic ones, and the entropy as −1.5R times their logarithm.

| Value | Source | Arithmetic | Change |
| --- | --- | --- | --- |
| Volume expansion, first order (10⁻⁶/K) | supercell, mesh and strain | 141.47 − 138.34 | 3.13 |
| Volume expansion, first order (10⁻⁶/K) | the two theories | 197.05 − 138.34 | 58.71 |
| Volume expansion, first order (10⁻⁶/K) | the overall force ratio to DFT | 138.34 × (0.98²/0.99 − 1) | −4.14 |
| Volume expansion, quasi-harmonic over volume (10⁻⁶/K) | the two theories | 138.34 − 197.05 | −58.71 |
| Volume expansion, quasi-harmonic over volume (10⁻⁶/K) | the fit's range | 178.33 − 197.05 | −18.72 |
| Volume expansion, quasi-harmonic over volume (10⁻⁶/K) | the overall force ratio to DFT | 197.05 × (0.98²/0.99 − 1) | −5.89 |
| Grüneisen parameter, αBV/Cv | supercell, mesh and strain | 0.94 − 0.92 | 0.02 |
| Grüneisen parameter, αBV/Cv | the two theories | 58.71 × 0.0066, which is BV/Cv in 10⁶ K | 0.39 |
| Grüneisen parameter, αBV/Cv | the overall force ratio to DFT | 0.92 × (0.98/0.99 − 1) | −0.01 |
| Cp (J/(K mol of atoms)) | supercell, mesh and strain | 19.95 − 19.91 | 0.04 |
| Cp (J/(K mol of atoms)) | the expansion's bar | 2 × 58.94/138.34 × 0.75, which is Cp − Cv | 0.64 |
| Vibrational entropy (J/(K mol of atoms)) | supercell, mesh and strain | 24.20 − 24.23 | −0.03 |
| Vibrational entropy (J/(K mol of atoms)) | the overall force ratio to DFT | 1.5R × ln 0.98 | −0.25 |
| Static bulk modulus (GPa) | supercell, mesh and strain | 14.52 − 14.51 | 0.01 |
| Static bulk modulus (GPa) | the overall force ratio to DFT | 14.51 × (1/0.98 − 1) | 0.30 |
| Bulk modulus, quasi-harmonic over volume (GPa) | the fit's range | 8.63 − 7.98 | 0.65 |
| Bulk modulus, quasi-harmonic over volume (GPa) | the overall force ratio to DFT | 7.98 × (1/0.98 − 1) | 0.16 |

A value's bar is the root of the sum of the squares of its changes, and at least one in the last place that is printed.

### The polymorph's values

| At 300 K | Value | Error bar | The bar covers |
| --- | --- | --- | --- |
| Volume expansion, first order (10⁻⁶/K) | 138.3 | ±58.9 | supercell, mesh and strain; the two theories; the overall force ratio to DFT |
| Volume expansion, quasi-harmonic over volume (10⁻⁶/K) | 197.1 | ±61.9 | the two theories; the fit's range; the overall force ratio to DFT |
| Grüneisen parameter, αBV/Cv | 0.92 | ±0.39 | supercell, mesh and strain; the two theories; the overall force ratio to DFT |
| Cp (J/(K mol of atoms)) | 19.91 | ±0.64 | supercell, mesh and strain; the expansion's bar |
| Vibrational entropy (J/(K mol of atoms)) | 24.23 | ±0.25 | supercell, mesh and strain; the overall force ratio to DFT |
| Static bulk modulus (GPa) | 14.5 | ±0.3 | supercell, mesh and strain; the overall force ratio to DFT |
| Bulk modulus, quasi-harmonic over volume (GPa) | 8.0 | ±0.7 | the fit's range; the overall force ratio to DFT |
| Cp (J/(g K)) | 0.708 | ±0.023 | supercell, mesh and strain; the expansion's bar |
| Debye temperature of the hot limit, from the mean square frequency (K) | 798 | not calculated | nothing |

The linear expansion of F3 at 300 K, to first order and in 10⁻⁶/K, is:

| Run | Along a | Along b | Along c | Least principal value | Middle | Greatest |
| --- | --- | --- | --- | --- | --- | --- |
| Main | 26.4 | 10.6 | 87.9 | 5.1 | 26.4 | 106.9 |
| Repeated with other settings | 22.1 | 14.5 | 88.3 | 4.1 | 23.9 | 113.4 |

As a test, six supercells were drawn from the harmonic phonons' own distribution of displacements, with zero-point motion. This is the rms force that the harmonic constants miss in them, as a share of the whole, at the first of 100, 300 and 600 K where it passes 40%. The test's supercell is smaller than the phonons', and has harmonic constants of its own. A large share need not shift an element's mean frequency much.

| T (K) | All atoms of F3 | F | Si | Se | Y |
| --- | --- | --- | --- | --- | --- |
| 300 | 47% | 51% | 31% | 50% | 26% |

No bar covers anharmonicity beyond the quasi-harmonic level or the functional's error. The test against DFT enters only as overall ratios of the forces in a fixed cell, and strains nothing, so the potential's error can be far over these bars, most of all in the bulk modulus. With the force constants interpolated between the supercell's own wave vectors, F3 has imaginary modes down to 0.87i THz, which are left out of any sum that meets them. At q = (0, 0, 1/2) in the conventional cell's reciprocal axes, interpolation gives 0.87i THz, and a supercell that holds that wave vector gives 0.34 THz. So that mode is an artefact of the interpolation. False softness tends to overstate the atoms' thermal motion, and makes other values that hang on the lowest modes less sure. In F3 47% of the rms force at 300 K isn't harmonic, so its values at that temperature and above are rough. No separate long-range electric term is added to the phonons, so the splitting of longitudinal from transverse optical modes is missing at Γ and rough near it. Values above room temperature assume that the phase survives.

The route over volume fits a parabola to the phonons' free energy and entropy. On the same volumes, other polynomials give:

| T (K) | Fit | Volume expansion (10⁻⁶/K) | Bulk modulus (GPa) |
| --- | --- | --- | --- |
| 300 | Parabola, as above | 197.1 | 8.0 |
| 300 | Cubic | 137.1 | 11.1 |
| 300 | Quartic | 146.7 | 10.3 |

So these quasi-harmonic values hang on the fit's order, which no bar covers. The higher orders also follow the noise more, so they don't replace the parabola's.

## Thermal conductivity of the lattice of polymorph F3

The phonons here are calculated in the learned interatomic potential that was used for the structure search.

Phonons carry heat in two ways. Each mode travels as a particle until it is scattered, which gives κ = Σ c·v·v·τ/V from its heat capacity c, group velocity v and lifetime τ. Where branches lie closer together than their widths, heat also passes between them like a wave. That second part, the coherence, comes from the terms of the Green–Kubo formula that join two different branches at one wave vector, each weighted by a Lorentzian of their difference in frequency with the sum of their widths. It is negligible in simple crystals, but its share grows with temperature, and it can dominate in large or soft cells. Both need the modes' widths, and so the cubic part of the energy.

Polymorph F3's values are those of ordering F3-2 (P1, 38 atoms) alone. It stands for 100% of the weight at 300 K, which is its own and that of any other orderings that weren't calculated and are assigned to it. It is periodic, so disorder among the sites isn't included.

### Polymorph F3

The structure (38 atoms in the primitive cell) is at rest in the potential, and its harmonic constants come from a supercell of 2774 atoms.

#### How anharmonic it is

Six supercells were drawn at each temperature from the harmonic phonons' own distribution of displacements, with zero-point motion and without modes under 0.3 THz. The measure is the rms of the force that the harmonic constants miss, over the rms of the whole force. The test's supercell is smaller than the phonons', and has harmonic constants of its own. Perturbation theory is taken here to be rough where that passes 0.4.

| T (K) | All atoms | F | Si | Se | Y |
| --- | --- | --- | --- | --- | --- |
| 100 | 0.291 | 0.316 | 0.231 | 0.311 | 0.181 |
| 300 | 0.466 | 0.515 | 0.310 | 0.502 | 0.263 |
| 600 | 0.645 | 0.682 | 0.399 | 0.737 | 0.399 |

#### Third-order force constants

Each atom of the primitive cell was moved by ±0.03 Å along each axis, together with each atom within 5.35 Å of it, in a supercell of 152 atoms. That took 61,704 supercells. From the force F on a third atom, Φ = −[F(+,+) − F(+,−) − F(−,+) + F(−,−)]/(4h²), where h is the step. The constants were kept for the 37,520 ordered sets of three atoms, the first in the primitive cell, that all lie within that range of one another. They should not depend on the order of the three, and averaging over the orders changed them by 0.28%. They should also sum to zero over any one atom, since moving the whole crystal costs nothing. The cut-off breaks that rule slightly, and restoring it changed them by 0.61%.

#### Widths

A mode decays into two others, or merges with one, at a rate given by the golden rule, and its width is that rate over 2π. The sum runs over a mesh of 126 wave vectors, of which 64 are distinct, with tetrahedra for the conservation of energy. Natural isotopes add a width that doesn't depend on temperature. Widths here are full widths in THz, and a lifetime is τ = 1/(2π × width). These are the optical modes at Γ. The rule fails for a mode that is wider than its frequency, and overstates the isotopes' width in a flat branch. No separate long-range electric term is added to the phonons, so the splitting of longitudinal from transverse optical modes is missing at Γ and rough near it.

| Mode | THz | Width at 100 K | 300 K | 600 K | From isotopes | Lifetime at 300 K (ps) |
| --- | --- | --- | --- | --- | --- | --- |
| 4 | 0.48 | 0.1972 | overdamped | overdamped | 0.0000 | overdamped |
| 5 | 0.98 | 0.0911 | 0.2813 | 0.5644 | 0.0000 | 0.566 |
| 6 | 1.16 | 0.1461 | 0.4512 | 0.9053 | 0.0000 | 0.353 |
| 7 | 1.19 | 0.0999 | 0.3112 | 0.6250 | 0.0000 | 0.511 |
| 8 | 1.35 | 0.0860 | 0.2686 | 0.5397 | 0.0001 | 0.592 |
| 9 | 1.39 | 0.1028 | 0.3205 | 0.6439 | 0.0001 | 0.496 |
| 10 | 1.55 | 0.1173 | 0.3610 | 0.7242 | 0.0001 | 0.441 |
| 11 | 1.73 | 0.1166 | 0.3608 | 0.7244 | 0.0001 | 0.441 |
| 12 | 1.80 | 0.2021 | 0.6176 | 1.2381 | 0.0001 | 0.258 |
| 13 | 1.84 | 0.1472 | 0.4489 | 0.8997 | 0.0001 | 0.354 |
| 14 | 1.94 | 0.1344 | 0.4127 | 0.8279 | 0.0001 | 0.386 |
| 15 | 2.10 | 0.1859 | 0.5721 | 1.1482 | 0.0002 | 0.278 |
| 16 | 2.26 | 0.1629 | 0.5030 | 1.0104 | 0.0002 | 0.316 |
| 17 | 2.36 | 0.2451 | 0.7406 | 1.4828 | 0.0011 | 0.215 |
| 18 | 2.46 | 0.1219 | 0.3755 | 0.7539 | 0.0005 | 0.423 |
| 19 | 2.53 | 0.1280 | 0.3963 | 0.7969 | 0.0000 | 0.402 |
| 20 | 2.60 | 0.1366 | 0.4223 | 0.8485 | 0.0003 | 0.377 |
| 21 | 2.77 | 0.1833 | 0.5540 | 1.1104 | 0.0001 | 0.287 |
| 22 | 2.84 | 0.1827 | 0.5583 | 1.1210 | 0.0004 | 0.285 |
| 23 | 2.97 | 0.1757 | 0.5409 | 1.0866 | 0.0001 | 0.294 |
| 24 | 2.98 | 0.1094 | 0.3392 | 0.6824 | 0.0001 | 0.469 |
| 25 | 3.21 | 0.1585 | 0.4898 | 0.9854 | 0.0000 | 0.325 |
| 26 | 3.33 | 0.1078 | 0.3352 | 0.6755 | 0.0000 | 0.475 |
| 27 | 3.41 | 0.1227 | 0.3772 | 0.7588 | 0.0000 | 0.422 |
| 28 | 3.59 | 0.0964 | 0.3011 | 0.6074 | 0.0000 | 0.528 |
| 29 | 3.77 | 0.0889 | 0.2851 | 0.5775 | 0.0001 | 0.558 |
| 30 | 3.97 | 0.1067 | 0.3470 | 0.7054 | 0.0005 | 0.458 |
| 31 | 4.26 | 0.0702 | 0.2306 | 0.4695 | 0.0001 | 0.690 |
| 32 | 4.29 | 0.1619 | 0.4877 | 0.9781 | 0.0006 | 0.326 |
| 33 | 4.47 | 0.0750 | 0.2406 | 0.4878 | 0.0000 | 0.662 |
| 34 | 4.78 | 0.0743 | 0.2481 | 0.5082 | 0.0000 | 0.641 |
| 35 | 4.91 | 0.0643 | 0.2124 | 0.4341 | 0.0001 | 0.749 |
| 36 | 5.25 | 0.0705 | 0.2305 | 0.4722 | 0.0000 | 0.690 |
| 37 | 5.42 | 0.0947 | 0.3013 | 0.6148 | 0.0001 | 0.528 |
| 38 | 5.48 | 0.0797 | 0.2636 | 0.5418 | 0.0000 | 0.604 |
| 39 | 5.81 | 0.0599 | 0.2090 | 0.4325 | 0.0000 | 0.761 |
| 40 | 5.91 | 0.0493 | 0.1738 | 0.3616 | 0.0000 | 0.916 |
| 41 | 5.98 | 0.0683 | 0.2251 | 0.4628 | 0.0000 | 0.707 |
| 42 | 6.22 | 0.0797 | 0.2419 | 0.4893 | 0.0000 | 0.658 |
| 43 | 6.40 | 0.0791 | 0.2550 | 0.5213 | 0.0002 | 0.624 |
| 44 | 6.56 | 0.0703 | 0.2388 | 0.4888 | 0.0005 | 0.665 |
| 45 | 6.81 | 0.0896 | 0.2837 | 0.5781 | 0.0000 | 0.561 |
| 46 | 6.97 | 0.0696 | 0.2213 | 0.4533 | 0.0000 | 0.719 |
| 47 | 7.17 | 0.0722 | 0.2292 | 0.4687 | 0.0000 | 0.694 |
| 48 | 7.40 | 0.0827 | 0.2457 | 0.4938 | 0.0086 | 0.626 |
| 49 | 7.62 | 0.0912 | 0.2739 | 0.5534 | 0.0011 | 0.579 |
| 50 | 8.01 | 0.0555 | 0.1791 | 0.3706 | 0.0000 | 0.888 |
| 51 | 8.07 | 0.0261 | 0.0899 | 0.1849 | 0.0000 | 1.77 |
| 52 | 8.22 | 0.0379 | 0.1196 | 0.2440 | 0.0000 | 1.33 |
| 53 | 8.24 | 0.0527 | 0.1638 | 0.3334 | 0.0000 | 0.971 |
| 54 | 8.57 | 0.1173 | 0.3689 | 0.7506 | 0.0002 | 0.431 |
| 55 | 8.73 | 0.0628 | 0.2027 | 0.4179 | 0.0001 | 0.785 |
| 56 | 8.84 | 0.0682 | 0.2326 | 0.4833 | 0.0000 | 0.684 |
| 57 | 8.97 | 0.0758 | 0.2469 | 0.5117 | 0.0001 | 0.644 |
| 58 | 9.25 | 0.1057 | 0.3238 | 0.6640 | 0.0000 | 0.491 |
| 59 | 10.10 | 0.1130 | 0.3282 | 0.6615 | 0.0032 | 0.480 |
| 60 | 10.29 | 0.0411 | 0.1263 | 0.2554 | 0.0000 | 1.26 |
| 61 | 10.46 | 0.0778 | 0.2213 | 0.4439 | 0.0440 | 0.600 |
| 62 | 10.59 | 0.1115 | 0.3003 | 0.5983 | 0.0003 | 0.530 |
| 63 | 10.68 | 0.0711 | 0.2084 | 0.4196 | 0.0028 | 0.754 |
| 64 | 10.70 | 0.0634 | 0.1882 | 0.3794 | 0.0008 | 0.842 |
| 65 | 10.78 | 0.0679 | 0.1773 | 0.3504 | 0.0000 | 0.898 |
| 66 | 10.99 | 0.0616 | 0.1629 | 0.3237 | 0.0183 | 0.878 |
| 67 | 11.03 | 0.0785 | 0.2094 | 0.4158 | 0.0015 | 0.755 |
| 68 | 11.36 | 0.0590 | 0.1568 | 0.3117 | 0.0045 | 0.987 |
| 69 | 11.50 | 0.0464 | 0.1129 | 0.2220 | 0.0044 | 1.36 |
| 70 | 11.54 | 0.0514 | 0.1242 | 0.2436 | 0.0028 | 1.25 |
| 71 | 11.66 | 0.0445 | 0.1199 | 0.2401 | 0.0001 | 1.33 |
| 72 | 11.88 | 0.0595 | 0.1677 | 0.3370 | 0.0016 | 0.940 |
| 73 | 11.90 | 0.0447 | 0.1179 | 0.2340 | 0.0056 | 1.29 |
| 74 | 11.95 | 0.0756 | 0.1949 | 0.3866 | 0.0003 | 0.815 |
| 75 | 12.10 | 0.0398 | 0.1057 | 0.2093 | 0.0093 | 1.38 |
| 76 | 12.15 | 0.0744 | 0.1962 | 0.3905 | 0.0000 | 0.811 |
| 77 | 12.25 | 0.0822 | 0.2428 | 0.4915 | 0.0000 | 0.656 |
| 78 | 12.53 | 0.1316 | 0.3315 | 0.6565 | 0.0000 | 0.480 |
| 79 | 12.79 | 0.0914 | 0.2146 | 0.4189 | 0.0000 | 0.741 |
| 80 | 13.04 | 0.1068 | 0.2531 | 0.4979 | 0.0000 | 0.629 |
| 81 | 13.26 | 0.1472 | 0.3243 | 0.6258 | 0.0017 | 0.488 |
| 82 | 13.36 | 0.1976 | 0.4809 | 0.9444 | 0.0000 | 0.331 |
| 83 | 14.31 | 0.0829 | 0.2050 | 0.4061 | 0.0024 | 0.767 |
| 84 | 14.35 | 0.0728 | 0.1879 | 0.3796 | 0.0003 | 0.846 |
| 85 | 14.49 | 0.1173 | 0.3525 | 0.7139 | 0.0016 | 0.449 |
| 86 | 14.71 | 0.1024 | 0.2621 | 0.5230 | 0.0051 | 0.596 |
| 87 | 14.97 | 0.1115 | 0.2665 | 0.5214 | 0.0043 | 0.588 |
| 88 | 15.02 | 0.0956 | 0.2268 | 0.4469 | 0.0009 | 0.699 |
| 89 | 15.15 | 0.0969 | 0.2377 | 0.4735 | 0.0072 | 0.650 |
| 90 | 15.36 | 0.0983 | 0.2191 | 0.4256 | 0.0002 | 0.726 |
| 91 | 15.68 | 0.1007 | 0.2635 | 0.5309 | 0.0074 | 0.588 |
| 92 | 15.94 | 0.0825 | 0.2088 | 0.4158 | 0.0024 | 0.754 |
| 93 | 16.24 | 0.1507 | 0.3769 | 0.7374 | 0.0002 | 0.422 |
| 94 | 17.00 | 0.2561 | 0.5418 | 1.0401 | 0.0000 | 0.294 |
| 95 | 18.57 | 0.0394 | 0.0965 | 0.1891 | 0.1057 | 0.787 |
| 96 | 19.51 | 0.0286 | 0.0704 | 0.1380 | 0.0657 | 1.17 |
| 97 | 20.03 | 0.1900 | 0.3606 | 0.6693 | 0.0000 | 0.441 |
| 98 | 20.74 | 0.1125 | 0.2106 | 0.3897 | 0.0088 | 0.725 |
| 99 | 21.05 | 0.1649 | 0.3434 | 0.6520 | 0.0796 | 0.376 |
| 100 | 21.27 | 0.0990 | 0.2143 | 0.4107 | 0.0000 | 0.743 |
| 101 | 21.51 | 0.1205 | 0.2581 | 0.4915 | 0.0120 | 0.589 |
| 102 | 21.96 | 0.0709 | 0.1461 | 0.2766 | 0.0117 | 1.01 |
| 103 | 22.05 | 0.1467 | 0.2764 | 0.5115 | 0.0154 | 0.545 |
| 104 | 22.24 | 0.0494 | 0.0978 | 0.1824 | 0.0090 | 1.49 |
| 105 | 22.37 | 0.0330 | 0.0822 | 0.1606 | 0.0396 | 1.31 |
| 106 | 22.77 | 0.0333 | 0.0605 | 0.1107 | 0.0110 | 2.23 |
| 107 | 23.14 | 0.0267 | 0.0528 | 0.0982 | 0.0226 | 2.11 |
| 108 | 23.36 | 0.0447 | 0.1065 | 0.2055 | 0.0382 | 1.10 |
| 109 | 24.08 | 0.0112 | 0.0174 | 0.0306 | 0.0002 | 9.03 |
| 110 | 24.55 | 0.1167 | 0.1899 | 0.3347 | 0.1344 | 0.491 |
| 111 | 25.92 | 0.0941 | 0.1471 | 0.2550 | 0.1733 | 0.497 |
| 112 | 30.11 | 0.0336 | 0.1151 | 0.2379 | 0.3218 | 0.364 |
| 113 | 30.98 | 0.0402 | 0.1150 | 0.2283 | 0.2850 | 0.398 |
| 114 | 31.56 | 0.0481 | 0.1222 | 0.2361 | 0.0000 | 1.30 |

Over the whole mesh at 300 K, with the branches numbered by frequency and the means weighted by heat capacity:

| Branch | Mean THz | Heat capacity (kJ/(m³ K)) | Mean speed (km/s) | Mean width (THz) | Particle conductivity (mW/(m K)) |
| --- | --- | --- | --- | --- | --- |
| 1 | 0.52 | 24.0 | 1.296 | 0.2797 | 24.7 |
| 2 | 0.74 | 24.8 | 0.875 | 0.3378 | 6.6 |
| 3 | 0.93 | 24.8 | 0.751 | 0.3337 | 5.2 |
| 4 | 1.05 | 24.9 | 0.698 | 0.3105 | 4.6 |
| 5 | 1.17 | 24.9 | 0.538 | 0.3379 | 1.9 |
| 6 | 1.29 | 24.9 | 0.489 | 0.3221 | 1.4 |
| 7 | 1.38 | 24.9 | 0.453 | 0.3302 | 1.3 |
| 8 | 1.47 | 24.9 | 0.428 | 0.3299 | 1.0 |
| 9 | 1.57 | 24.9 | 0.457 | 0.3314 | 1.1 |
| 10 | 1.68 | 24.8 | 0.480 | 0.3759 | 1.2 |
| 11 | 1.78 | 24.8 | 0.454 | 0.3921 | 1.5 |
| 12 | 1.89 | 24.8 | 0.407 | 0.4417 | 0.6 |
| 13 | 1.98 | 24.8 | 0.416 | 0.4301 | 0.9 |
| 14 | 2.05 | 24.8 | 0.379 | 0.4325 | 0.6 |
| 15 | 2.17 | 24.7 | 0.455 | 0.4423 | 1.2 |
| 16 | 2.33 | 24.7 | 0.326 | 0.4679 | 0.5 |
| 17 | 2.41 | 24.7 | 0.326 | 0.5258 | 0.4 |
| 18 | 2.51 | 24.7 | 0.411 | 0.4572 | 0.8 |
| 19 | 2.61 | 24.6 | 0.390 | 0.4122 | 0.7 |
| 20 | 2.71 | 24.6 | 0.375 | 0.4440 | 0.6 |
| 21 | 2.82 | 24.6 | 0.278 | 0.4563 | 0.3 |
| 22 | 2.90 | 24.6 | 0.232 | 0.4625 | 0.2 |
| 23 | 2.99 | 24.5 | 0.344 | 0.5006 | 0.4 |
| 24 | 3.11 | 24.5 | 0.356 | 0.4380 | 0.5 |
| 25 | 3.26 | 24.4 | 0.284 | 0.4052 | 0.3 |
| 26 | 3.35 | 24.4 | 0.297 | 0.3297 | 0.5 |
| 27 | 3.48 | 24.4 | 0.347 | 0.3159 | 0.7 |
| 28 | 3.62 | 24.3 | 0.430 | 0.2857 | 1.3 |
| 29 | 3.78 | 24.3 | 0.361 | 0.3088 | 0.8 |
| 30 | 3.96 | 24.2 | 0.431 | 0.3876 | 0.9 |
| 31 | 4.15 | 24.1 | 0.432 | 0.3819 | 0.9 |
| 32 | 4.24 | 24.1 | 0.411 | 0.3196 | 0.9 |
| 33 | 4.46 | 24.0 | 0.528 | 0.2766 | 1.9 |
| 34 | 4.71 | 23.9 | 0.440 | 0.2488 | 1.4 |
| 35 | 4.87 | 23.8 | 0.384 | 0.2042 | 1.7 |
| 36 | 5.08 | 23.7 | 0.648 | 0.2198 | 3.3 |
| 37 | 5.36 | 23.5 | 0.604 | 0.2504 | 2.6 |
| 38 | 5.57 | 23.4 | 0.432 | 0.2326 | 1.3 |
| 39 | 5.72 | 23.3 | 0.383 | 0.2207 | 1.4 |
| 40 | 5.89 | 23.2 | 0.350 | 0.2257 | 1.0 |
| 41 | 6.10 | 23.1 | 0.480 | 0.2272 | 1.6 |
| 42 | 6.26 | 23.0 | 0.148 | 0.2739 | 0.2 |
| 43 | 6.43 | 22.9 | 0.280 | 0.2579 | 0.5 |
| 44 | 6.58 | 22.8 | 0.140 | 0.2675 | 0.1 |
| 45 | 6.89 | 22.6 | 0.240 | 0.3188 | 0.3 |
| 46 | 7.15 | 22.4 | 0.304 | 0.2867 | 0.6 |
| 47 | 7.41 | 22.3 | 0.353 | 0.2604 | 0.8 |
| 48 | 7.59 | 22.1 | 0.439 | 0.2746 | 1.4 |
| 49 | 7.72 | 22.0 | 0.358 | 0.2717 | 0.8 |
| 50 | 8.05 | 21.8 | 0.120 | 0.1915 | 0.1 |
| 51 | 8.10 | 21.8 | 0.070 | 0.1174 | 0.1 |
| 52 | 8.20 | 21.7 | 0.103 | 0.1453 | 0.1 |
| 53 | 8.24 | 21.7 | 0.107 | 0.1448 | 0.1 |
| 54 | 8.61 | 21.4 | 0.199 | 0.2544 | 0.2 |
| 55 | 8.69 | 21.3 | 0.148 | 0.2806 | 0.1 |
| 56 | 8.85 | 21.2 | 0.120 | 0.2525 | 0.1 |
| 57 | 8.95 | 21.1 | 0.183 | 0.2397 | 0.2 |
| 58 | 9.15 | 21.0 | 0.258 | 0.3360 | 0.3 |
| 59 | 10.14 | 20.2 | 0.408 | 0.2753 | 0.9 |
| 60 | 10.34 | 20.0 | 0.168 | 0.1662 | 0.3 |
| 61 | 10.47 | 19.9 | 0.087 | 0.2711 | 0.0 |
| 62 | 10.58 | 19.8 | 0.114 | 0.2992 | 0.1 |
| 63 | 10.66 | 19.7 | 0.114 | 0.1829 | 0.1 |
| 64 | 10.74 | 19.7 | 0.110 | 0.2138 | 0.1 |
| 65 | 10.86 | 19.6 | 0.336 | 0.1933 | 0.8 |
| 66 | 10.98 | 19.5 | 0.168 | 0.1967 | 0.2 |
| 67 | 11.13 | 19.3 | 0.348 | 0.1919 | 0.8 |
| 68 | 11.35 | 19.1 | 0.317 | 0.1702 | 0.8 |
| 69 | 11.45 | 19.0 | 0.331 | 0.1485 | 0.9 |
| 70 | 11.58 | 18.9 | 0.250 | 0.1293 | 0.6 |
| 71 | 11.72 | 18.8 | 0.235 | 0.1618 | 0.5 |
| 72 | 11.85 | 18.7 | 0.328 | 0.1267 | 1.1 |
| 73 | 11.96 | 18.6 | 0.273 | 0.1554 | 0.6 |
| 74 | 12.05 | 18.5 | 0.173 | 0.1576 | 0.3 |
| 75 | 12.12 | 18.4 | 0.138 | 0.1584 | 0.1 |
| 76 | 12.21 | 18.4 | 0.161 | 0.1852 | 0.2 |
| 77 | 12.29 | 18.3 | 0.227 | 0.2135 | 0.3 |
| 78 | 12.66 | 18.0 | 0.502 | 0.3364 | 1.1 |
| 79 | 12.84 | 17.8 | 0.270 | 0.2593 | 0.3 |
| 80 | 12.99 | 17.7 | 0.216 | 0.3127 | 0.2 |
| 81 | 13.26 | 17.4 | 0.225 | 0.3891 | 0.2 |
| 82 | 13.48 | 17.2 | 0.439 | 0.4457 | 0.5 |
| 83 | 14.26 | 16.5 | 0.257 | 0.1962 | 0.4 |
| 84 | 14.44 | 16.3 | 0.215 | 0.2101 | 0.3 |
| 85 | 14.56 | 16.2 | 0.317 | 0.2339 | 0.5 |
| 86 | 14.72 | 16.1 | 0.364 | 0.2774 | 0.6 |
| 87 | 14.95 | 15.9 | 0.253 | 0.2204 | 0.3 |
| 88 | 15.12 | 15.7 | 0.528 | 0.2387 | 1.6 |
| 89 | 15.27 | 15.6 | 0.406 | 0.2400 | 0.8 |
| 90 | 15.48 | 15.4 | 0.589 | 0.2672 | 1.5 |
| 91 | 15.69 | 15.2 | 0.355 | 0.2509 | 0.6 |
| 92 | 15.88 | 15.0 | 0.526 | 0.2574 | 1.2 |
| 93 | 16.10 | 14.8 | 0.797 | 0.3337 | 2.2 |
| 94 | 16.52 | 14.4 | 1.169 | 0.4881 | 2.9 |
| 95 | 18.60 | 12.5 | 0.217 | 0.1435 | 0.4 |
| 96 | 19.52 | 11.7 | 0.189 | 0.1341 | 0.3 |
| 97 | 20.18 | 11.2 | 0.274 | 0.3473 | 0.2 |
| 98 | 20.73 | 10.7 | 0.120 | 0.2521 | 0.0 |
| 99 | 21.07 | 10.5 | 0.418 | 0.3172 | 0.4 |
| 100 | 21.41 | 10.2 | 0.476 | 0.2935 | 0.7 |
| 101 | 21.86 | 9.8 | 0.364 | 0.1847 | 0.7 |
| 102 | 22.02 | 9.7 | 0.365 | 0.1434 | 0.6 |
| 103 | 22.31 | 9.5 | 0.348 | 0.1751 | 0.5 |
| 104 | 22.58 | 9.3 | 0.492 | 0.1848 | 1.0 |
| 105 | 22.87 | 9.1 | 0.936 | 0.1870 | 3.0 |
| 106 | 23.15 | 8.9 | 0.608 | 0.1463 | 2.4 |
| 107 | 23.35 | 8.7 | 0.503 | 0.1597 | 0.9 |
| 108 | 23.54 | 8.6 | 0.713 | 0.1829 | 2.2 |
| 109 | 24.09 | 8.2 | 0.018 | 0.0223 | 0.0 |
| 110 | 24.63 | 7.8 | 0.454 | 0.3539 | 0.4 |
| 111 | 25.94 | 7.0 | 0.566 | 0.3498 | 1.2 |
| 112 | 30.09 | 4.8 | 0.272 | 0.4753 | 0.1 |
| 113 | 31.03 | 4.4 | 0.392 | 0.3927 | 0.2 |
| 114 | 31.77 | 4.1 | 0.452 | 0.3668 | 0.2 |

The heat capacity comes to 2.19 MJ/(m³ K), and the last column to 0.126 W/(m K). The mean mode moves at 0.37 km/s and has a width of 0.29 THz, against a mean spacing between branches of 31.93/114 = 0.28 THz. Weighted by the particle conductivity, the median speed is 1.06 km/s, the median lifetime 0.66 ps and the median mean free path 0.68 nm.

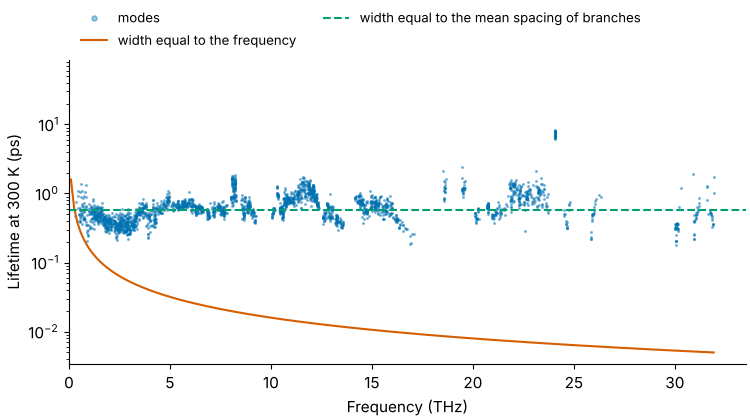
The lifetimes at 300 K of 2,500 modes of F3, picked at random from the mesh's distinct wave vectors. Modes below the dashed line overlap their neighbours, as do some above it where branches crowd. Below the solid line a mode would hardly oscillate, and 1 of those drawn lies there.

#### The conductivity

Conductivities are in W/(m K). x, y and z are the Cartesian axes in which the conventional cell's unit vectors are a = (1.000, 0.000, 0.000), b = (0.183, 0.983, 0.000), c = (0.021, 0.220, 0.975).

| T (K) | xx | yy | zz | yz | xz | xy | Mean as particles | Mean between branches | Mean in total | Width ÷ frequency, capped at 100%, mean by heat capacity |
| --- | --- | --- | --- | --- | --- | --- | --- | --- | --- | --- |
| 50 | 0.445 | 0.728 | 0.268 | −0.010 | 0.062 | −0.028 | 0.391 | 0.090 | 0.481 | 3.3% |
| 100 | 0.392 | 0.621 | 0.249 | −0.002 | 0.032 | −0.008 | 0.240 | 0.181 | 0.420 | 4.9% |
| 150 | 0.399 | 0.623 | 0.277 | −0.004 | 0.022 | −0.002 | 0.185 | 0.249 | 0.433 | 5.9% |
| 200 | 0.421 | 0.648 | 0.312 | −0.006 | 0.016 | 0.002 | 0.157 | 0.303 | 0.460 | 6.9% |
| 300 | 0.467 | 0.694 | 0.375 | −0.008 | 0.008 | 0.005 | 0.126 | 0.386 | 0.512 | 8.9% |
| 400 | 0.504 | 0.726 | 0.427 | −0.009 | 0.002 | 0.006 | 0.106 | 0.446 | 0.552 | 10.9% |
| 500 | 0.534 | 0.750 | 0.471 | −0.010 | −0.002 | 0.007 | 0.091 | 0.494 | 0.585 | 13.0% |
| 600 | 0.559 | 0.770 | 0.511 | −0.011 | −0.006 | 0.008 | 0.079 | 0.534 | 0.613 | 15.1% |
| 750 | 0.593 | 0.799 | 0.564 | −0.012 | −0.010 | 0.010 | 0.066 | 0.586 | 0.652 | 18.1% |
| 900 | 0.625 | 0.827 | 0.614 | −0.014 | −0.013 | 0.012 | 0.057 | 0.632 | 0.689 | 21.1% |

At 300 K the principal values are 0.374, 0.468 and 0.694, and the terms between branches give 75% of the mean. From 300 to 600 K the mean goes as T to the power 0.26, where particles with a classical heat capacity would give −1. The value at 50 K hangs on few modes, and is the least sure.

With the heat capacity C, the mean conductivity gives the diffusivity κ/C, which sets how fast a change of temperature spreads, and the effusivity √(κC), which sets how much heat a surface takes up.

| T (K) | κ (W/(m K)) | C (MJ/(m³ K)) | Diffusivity (mm²/s) | Effusivity (W √s/(m² K)) |
| --- | --- | --- | --- | --- |
| 100 | 0.420 | 1.08 | 0.390 | 670 |
| 300 | 0.512 | 2.19 | 0.234 | 1060 |
| 600 | 0.613 | 2.63 | 0.234 | 1270 |

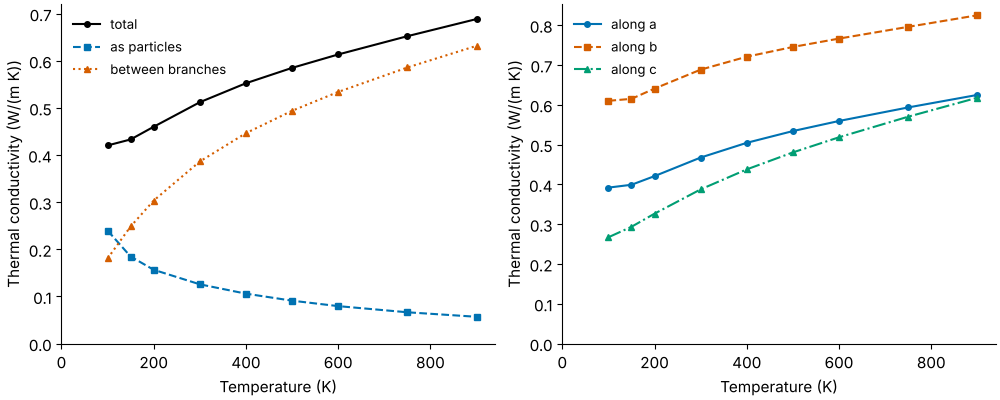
The lattice's thermal conductivity of F3, from the first run (on a mesh, with Lorentzian lines), as the mean over directions with its two parts (left), and in total along the conventional cell's axes (right).

#### Which phonons carry it

| Frequency (THz) | Particle conductivity at 300 K (mW/(m K)) |
| --- | --- |
| 0.00 to 1.60 | 47.5 |
| 1.60 to 3.19 | 10.6 |
| 3.19 to 4.79 | 9.5 |
| 4.79 to 6.39 | 13.2 |
| 6.39 to 7.98 | 4.5 |
| 7.98 to 9.58 | 1.4 |
| 9.58 to 11.17 | 3.1 |
| 11.17 to 12.77 | 6.6 |
| 12.77 to 14.37 | 1.6 |
| 14.37 to 15.96 | 7.5 |
| 15.96 to 17.56 | 4.9 |
| 17.56 to 19.16 | 0.4 |
| 19.16 to 20.75 | 0.5 |
| 20.75 to 22.35 | 2.8 |
| 22.35 to 23.94 | 9.6 |
| 23.94 to 25.54 | 0.4 |
| 25.54 to 27.14 | 1.2 |
| 27.14 to 28.73 | 0.0 |
| 28.73 to 30.33 | 0.1 |
| 30.33 to 31.93 | 0.3 |

| Mean free path up to (nm) | Share of the particle conductivity |
| --- | --- |
| 0.060 | 0.3% |
| 0.12 | 2.6% |
| 0.24 | 13.1% |
| 0.48 | 36.1% |
| 0.96 | 63.4% |
| 1.9 | 76.5% |
| 3.9 | 84.8% |

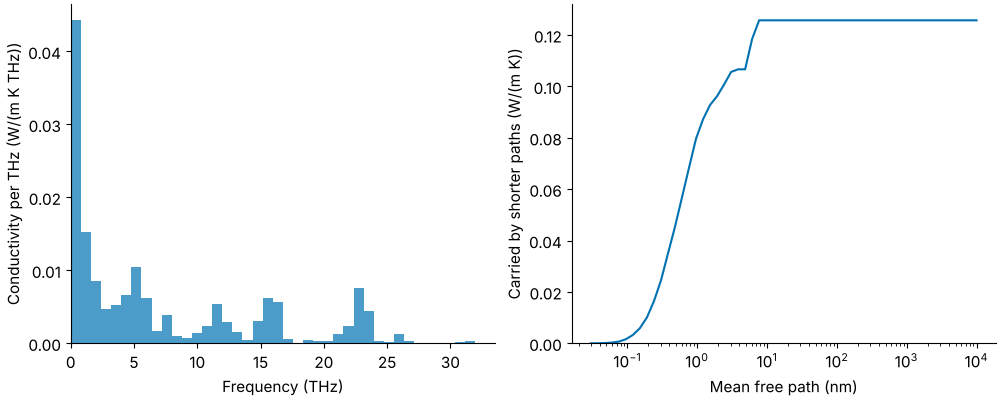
Which phonons of F3 carry the particle part of the conductivity at 300 K, by frequency (left) and accumulated over mean free path (right). Half of it comes from under 4.1 THz, and half from paths shorter than 0.68 nm.

Walls a distance L apart add a rate of about v/L to each mode. This is the mean conductivity with them, taking the terms between branches as unchanged, beside that of an isotopically pure crystal.

| T (K) | Large crystal | L = 10 nm | L = 30 nm | L = 100 nm | L = 1,000 nm | No isotopes |
| --- | --- | --- | --- | --- | --- | --- |
| 100 | 0.420 | 0.348 | 0.384 | 0.407 | 0.419 | 0.421 |
| 300 | 0.512 | 0.497 | 0.506 | 0.510 | 0.512 | 0.516 |
| 600 | 0.613 | 0.608 | 0.612 | 0.613 | 0.613 | 0.617 |

#### Convergence

At 300 K, as means over directions in W/(m K):

| Run | Wave vectors | Range of the constants (Å) | As particles | Between branches | Total |
| --- | --- | --- | --- | --- | --- |
| Main | 126 | 5.35 | 0.126 | 0.386 | 0.512 |
| Coarser mesh | 60 | 5.35 | 0.098 | 0.381 | 0.479 |
| Coarser mesh and shorter range | 60 | 4.39 | 0.101 | 0.381 | 0.482 |

The bar below also uses the test against r²SCAN+rVV10 that was made for the thermal expansion, in which the potential's harmonic forces were 0.98 times DFT's, and its anharmonic ones 0.99 times.

The runs' differences give an error bar on the mean at 300 K. Where the finer mesh gives more, what a mesh misses is taken to go as its spacing. The particle part goes as the harmonic constants to the power 3.5, over the square of the cubic ones, and the coherence roughly as the root of the harmonic ones. Scaling each set to match DFT's forces gives the last two rows.

| Source | Arithmetic | Change (W/(m K)) |
| --- | --- | --- |
| Mesh, carried on to an endless one | (0.512 − 0.479)/(∛(126/60) − 1) | 0.118 |
| Range of the constants | 0.482 − 0.479 | 0.003 |
| The potential against DFT, in the particle part | 0.126 × (0.99²/0.98^3.5 − 1) | 0.007 |
| The potential against DFT, in the coherence | 0.386 × (1/√0.98 − 1) | 0.004 |

The root of the sum of their squares is 0.118 W/(m K).

A finite mesh misses the longest sound waves, and relaxation times treat collisions that keep the crystal momentum as if they resisted the flow. Both tend to make the value too low, and leaving out four-phonon scattering and defects makes it too high.

### The polymorph's values

At 300 K the mean is 0.51 ± 0.12 W/(m K). That bar is the mean's alone, and covers the mesh and the range of the third-order constants, and the potential's difference from DFT. It doesn't cover the harmonic supercell's size, four-phonon scattering, the shift of frequencies with temperature or defects, which may matter more.

At 300 K F3 conducts 0.467, 0.688 and 0.388 W/(m K) along its conventional axes a, b and c. Half of its particle part comes from mean free paths under 0.68 nm, and grains of 30 nm would bring the mean down to 0.506 W/(m K).

The formula for the coherence counts beating within one layer, chain or molecular unit as flow, even where no force joins that unit to the next. So it can overstate the conductivity across weak bonds, and with it the mean, which the bar doesn't cover. In F3 the modes' widths at 300 K average 9% of their frequencies, counting none as over 100%, and modes wider than their frequency hold 0.1% of the heat capacity. The theory takes the widths to be small, so the value is far rougher than its bar. With the force constants interpolated between the supercell's own wave vectors, F3 has imaginary modes down to 0.87i THz, which are left out of any sum that meets them. At q = (0, 0, 1/2) in the conventional cell's reciprocal axes, interpolation gives 0.87i THz, and a supercell that holds that wave vector gives 0.34 THz. So that mode is an artefact of the interpolation. False softness tends to overstate the atoms' thermal motion, and makes other values that hang on the lowest modes less sure. In F3 47% of the rms force at 300 K isn't harmonic, so its values at that temperature and above are rough. No separate long-range electric term is added to the phonons, so the splitting of longitudinal from transverse optical modes is missing at Γ and rough near it. The values are for a perfect crystal, and assume that the phase survives at each temperature.

The terms between branches here have Lorentzian lines, which overstate the pairs of modes that lie far apart in frequency. A rough test took the modes as damped oscillators instead, with 16 wave vectors, a small supercell and the widths found before. At 300 K it lowers the mean conductivity of F3 by 18%, or 26% in the worst direction. So the values with Lorentzians are probably too high by about that much, which their bars don't cover.

These values are the first run's, whose Lorentzian lines overstate the terms between branches. Those of the later run, with no mesh and with damped oscillators, replace them.

Further known sources of error: the Lorentzian lines, which overstate the terms between branches.

## Inelastic neutron scattering of polymorph F3

The phonons here are calculated in the learned interatomic potential that was used for the structure search.

A neutron that creates a phonon loses that phonon's energy, so the scattering at each momentum transfer Q maps the spectrum. For one mode of angular frequency ω and eigenvector e, the strength is |Σ b·exp(−Q·U·Q/2)·(Q·e)/√m|²·(n + 1)·ħ/(2ω). Σ runs over the primitive cell's N atoms, b is the natural element's coherent scattering length in pymatgen's table, U the atom's mean square displacement, m its mass and n the mode's occupation. The dynamical matrix is taken at Q with the atoms' positions in its phases, so e already holds the phase factor through which the atoms interfere. S(Q, E) is the sum of the strengths in an energy bin, averaged over the directions of Q, and divided by N and by the bin's width. Modes under 0.1 THz are left out.

Polymorph F3's values are those of ordering F3-2 (P1, 38 atoms) alone. It stands for 100% of the weight at 300 K, which is its own and that of any other orderings that weren't calculated and are assigned to it. It is periodic, so disorder among the sites isn't included.

### Polymorph F3

The phonons are the learned potential's, from a supercell of 2774 atoms. In each of 40 shells of Q, 0.25 1/Å thick, 100 vectors were drawn at random. The table gives S(Q, E) in thousandths of fm² per meV and atom, averaged over ranges of Q in 1/Å. Empty rows are skipped. Below the optical modes the scattering comes from few of the vectors, and is the least sure. Warming fills the low modes, but its thermal factor also weakens every one-phonon line, so the warm spectrum can lie under the cold one at high energies.

| Energy (meV) | 20 K, Q 0 to 2 | 20 K, Q 2 to 4 | 20 K, Q 4 to 6 | 20 K, Q 6 to 8 | 20 K, Q 8 to 10 | 300 K, Q 2 to 10 |
| --- | --- | --- | --- | --- | --- | --- |
| 0.0 to 2.6 | 8.0 | 62.3 | 152.3 | 297.9 | 367.6 | 523.4 |
| 2.6 to 5.2 | 11.3 | 96.1 | 251.5 | 370.1 | 522.8 | 429.1 |
| 5.2 to 7.8 | 10.1 | 87.2 | 222.7 | 324.6 | 480.0 | 273.7 |
| 7.8 to 10.4 | 7.3 | 61.3 | 145.4 | 220.3 | 320.0 | 149.0 |
| 10.4 to 13.0 | 5.0 | 50.9 | 116.0 | 188.3 | 266.3 | 115.5 |
| 13.0 to 15.5 | 2.7 | 33.7 | 79.0 | 123.7 | 184.6 | 85.9 |
| 15.5 to 18.1 | 1.9 | 23.4 | 53.0 | 85.5 | 126.2 | 54.4 |
| 18.1 to 20.7 | 1.1 | 15.9 | 36.1 | 60.6 | 90.3 | 43.5 |
| 20.7 to 23.3 | 1.2 | 11.1 | 27.0 | 46.0 | 67.6 | 30.9 |
| 23.3 to 25.9 | 1.6 | 12.9 | 31.1 | 52.7 | 78.1 | 32.3 |
| 25.9 to 28.5 | 1.5 | 11.2 | 26.2 | 42.5 | 63.2 | 17.0 |
| 28.5 to 31.1 | 0.8 | 7.1 | 18.8 | 33.0 | 43.2 | 12.3 |
| 31.1 to 33.7 | 1.3 | 11.0 | 26.8 | 43.8 | 57.8 | 15.9 |
| 33.7 to 36.3 | 1.5 | 11.8 | 29.5 | 48.0 | 67.4 | 18.6 |
| 36.3 to 38.9 | 0.8 | 8.2 | 21.3 | 36.0 | 53.0 | 17.8 |
| 38.9 to 41.5 | 0.0 | 0.0 | 0.0 | 0.0 | 0.0 | 0.0 |
| 41.5 to 44.0 | 1.6 | 9.0 | 24.1 | 39.9 | 55.4 | 11.7 |
| 44.0 to 46.6 | 1.6 | 8.7 | 24.0 | 39.2 | 51.1 | 9.6 |
| 46.6 to 49.2 | 1.7 | 8.6 | 24.7 | 40.5 | 54.6 | 11.3 |
| 49.2 to 51.8 | 2.4 | 8.2 | 25.2 | 43.1 | 57.4 | 13.9 |
| 51.8 to 54.4 | 1.4 | 4.9 | 14.8 | 25.7 | 35.3 | 10.0 |
| 54.4 to 57.0 | 0.8 | 3.1 | 9.8 | 16.8 | 24.2 | 6.8 |
| 57.0 to 59.6 | 0.3 | 2.2 | 5.8 | 9.6 | 14.8 | 4.6 |
| 59.6 to 62.2 | 0.8 | 5.4 | 16.1 | 28.4 | 39.5 | 11.7 |
| 62.2 to 64.8 | 0.7 | 4.3 | 13.3 | 21.8 | 32.3 | 9.6 |
| 64.8 to 67.4 | 0.7 | 4.0 | 11.0 | 18.1 | 26.1 | 6.8 |
| 67.4 to 70.0 | 0.2 | 1.1 | 3.2 | 4.6 | 6.7 | 1.4 |
| 70.0 to 72.6 | 0.0 | 0.1 | 0.2 | 0.4 | 0.7 | 0.2 |
| 75.1 to 77.7 | 0.2 | 1.4 | 2.8 | 5.0 | 7.3 | 0.9 |
| 80.3 to 82.9 | 0.2 | 1.3 | 2.6 | 5.0 | 6.6 | 0.9 |
| 82.9 to 85.5 | 0.4 | 1.0 | 2.8 | 5.6 | 7.0 | 2.2 |
| 85.5 to 88.1 | 0.7 | 1.9 | 5.1 | 10.4 | 13.6 | 4.3 |
| 88.1 to 90.7 | 0.3 | 2.1 | 4.0 | 8.0 | 10.4 | 2.7 |
| 90.7 to 93.3 | 0.4 | 2.7 | 5.1 | 11.0 | 13.8 | 2.4 |
| 93.3 to 95.9 | 0.4 | 2.2 | 4.2 | 8.5 | 11.4 | 2.2 |
| 95.9 to 98.5 | 0.5 | 2.5 | 5.2 | 10.4 | 12.7 | 2.3 |
| 98.5 to 101.1 | 0.4 | 0.9 | 2.4 | 4.5 | 5.5 | 0.6 |
| 101.1 to 103.6 | 0.1 | 0.9 | 1.3 | 3.3 | 4.0 | 1.1 |
| 106.2 to 108.8 | 0.1 | 0.8 | 1.2 | 3.2 | 3.8 | 1.0 |
| 108.8 to 111.4 | 0.0 | 0.0 | 0.1 | 0.1 | 0.1 | 0.0 |
| 121.8 to 124.4 | 0.0 | 0.4 | 0.5 | 1.2 | 1.2 | 0.2 |
| 124.4 to 127.0 | 0.0 | 0.4 | 0.6 | 1.4 | 1.6 | 0.2 |
| 127.0 to 129.6 | 0.1 | 0.8 | 1.0 | 2.6 | 2.6 | 0.4 |
| 129.6 to 132.1 | 0.1 | 0.7 | 1.0 | 2.5 | 2.2 | 0.3 |

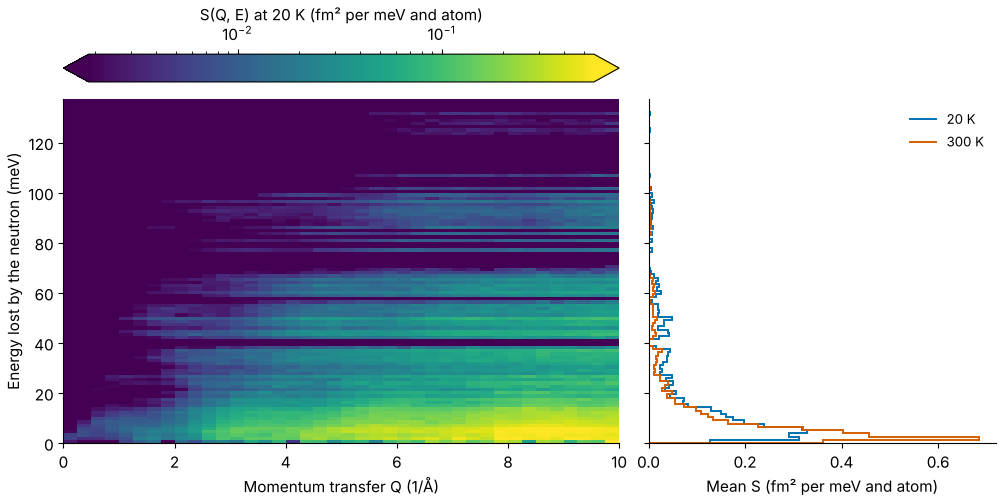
The coherent one-phonon scattering by a powder of F3 at 20 K (left, on a logarithmic scale), and its mean over Q from 2 to 10 1/Å at two temperatures (right). The speckle comes from sampling 100 vectors in each shell of Q.

These are the peaks of the mean spectrum at 20 K. A peak is a bin, 1.30 meV wide, that stands over three combined standard errors above the dip between it and any higher one. The search starts after the first bin that lies wholly above 0.1 THz, and at most the ten highest are listed.

| Energy (meV) | THz | S (fm² per meV and atom) | Standard error of S over ten batches of directions |
| --- | --- | --- | --- |
| 4.5 | 1.10 | 0.3286 | ±0.0047 |
| 20.1 | 4.86 | 0.0562 | ±0.0009 |
| 24.0 | 5.80 | 0.0514 | ±0.0010 |
| 26.6 | 6.42 | 0.0478 | ±0.0008 |
| 29.2 | 7.05 | 0.0271 | ±0.0006 |
| 36.9 | 8.93 | 0.0443 | ±0.0010 |
| 43.4 | 10.49 | 0.0430 | ±0.0007 |
| 49.9 | 12.06 | 0.0479 | ±0.0007 |
| 52.5 | 12.69 | 0.0215 | ±0.0006 |
| 60.2 | 14.57 | 0.0262 | ±0.0005 |

### Limits

As a test, six supercells were drawn from the harmonic phonons' own distribution of displacements, with zero-point motion. This is the rms force that the harmonic constants miss in them, as a share of the whole, at the first of 100, 300 and 600 K where it passes 40%. The test's supercell is smaller than the phonons', and has harmonic constants of its own. A large share need not shift an element's mean frequency much.

| T (K) | All atoms of F3 | F | Si | Se | Y |
| --- | --- | --- | --- | --- | --- |
| 300 | 47% | 51% | 31% | 50% | 26% |

The bars cover the sampling alone. Incoherent scattering, absorption, scattering by several phonons and the modes' widths are left out, as is which Q and E an instrument can reach. With the force constants interpolated between the supercell's own wave vectors, F3 has imaginary modes down to 0.87i THz, which are left out of any sum that meets them. At q = (0, 0, 1/2) in the conventional cell's reciprocal axes, interpolation gives 0.87i THz, and a supercell that holds that wave vector gives 0.34 THz. So that mode is an artefact of the interpolation. False softness tends to overstate the atoms' thermal motion, and makes other values that hang on the lowest modes less sure. In F3 47% of the rms force at 300 K isn't harmonic, so its values at that temperature and above are rough. No separate long-range electric term is added to the phonons, so the splitting of longitudinal from transverse optical modes is missing at Γ and rough near it.

## Powder patterns and thermal motion of polymorph F3

DFT here is VASP in r²SCAN+rVV10.

The phonons here are calculated in the learned interatomic potential that was used for the structure search.

A powder pattern is how a laboratory would recognise the phase. The lines' places follow from the cell by Bragg's law, λ = 2d sin θ, and their strengths from the structure factor F = Σ f·exp(−2π² g·U·g)·exp(2πi g·r), summed over the atoms. Here g is the reciprocal vector of length 1/d, r an atom's place, U its tensor of mean square displacements, and f its scattering strength. For X-rays f starts at the atomic number and falls with sin θ/λ, and for neutrons it's a fixed length, which doesn't grow with the atomic number. Both come from standard tables for neutral, natural atoms. The wavelength is set to λ = 1.5406 Å (copper Kα₁) throughout.

Polymorph F3's values are those of ordering F3-2 (P1, 38 atoms) alone. It stands for 100% of the weight at 300 K, which is its own and that of any other orderings that weren't calculated and are assigned to it. It is periodic, so disorder among the sites isn't included.

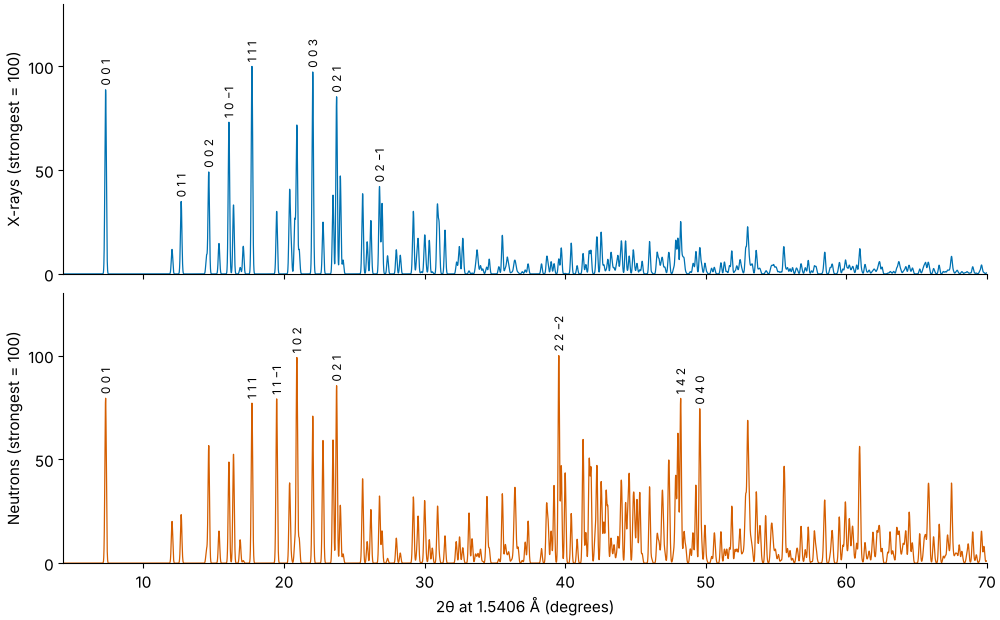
The calculated powder pattern of F3, for X-rays (top) and neutrons (bottom). Lines are given a full width of 0.12°, and some strong peaks are labelled, in the conventional cell of F3, by the reflection that adds the most at their top.

### Polymorph F3

DFT's static cell, in P1, has a = 6.151, b = 7.610 and c = 12.038 Å, with α = 76.9°, β = 88.5° and γ = 79.5°. The thermal strain comes from the learned potential's phonons in twelve strained cells. To first order it is the elastic compliance times Σ E·γ/V, where E is a mode's energy with its zero-point part, γ its Grüneisen tensor and V the volume. At 300 K that gives 0.99%, 0.48% and 2.78% along a, b and c. The cell then has a = 6.212, b = 7.646 and c = 12.372 Å, with α = 77.8°, β = 89.2° and γ = 79.6°, which is 4.7% larger in volume. The fractional coordinates are left as DFT's.

#### Thermal motion

An atom of mass m has U = Σ E·e·e*/(m·ω²), averaged over the mesh's wave vectors and summed over the branches, where E is a mode's energy with its zero-point part and e the atom's part of its eigenvector. These come from the learned potential's harmonic phonons, on a mesh of 10×8×6. A finite mesh misses a little of the longest waves' motion. At 300 K the distinct sites have the following, in Å², with B = 8π²U for the mean.

| Element and Wyckoff letter | x | y | z | Least U | Middle | Greatest | Mean U | B |
| --- | --- | --- | --- | --- | --- | --- | --- | --- |
| F a | 0.5671 | 0.3501 | 0.0550 | 0.0375 | 0.0610 | 0.1336 | 0.0774 | 6.11 |
| F a | 0.6938 | 0.9166 | 0.2732 | 0.0096 | 0.0146 | 0.0256 | 0.0166 | 1.31 |
| F a | 0.6368 | 0.8658 | 0.0443 | 0.0428 | 0.0606 | 0.1000 | 0.0678 | 5.35 |
| F a | 0.6899 | 0.4237 | 0.3491 | 0.0121 | 0.0163 | 0.0212 | 0.0165 | 1.31 |
| F a | 0.1902 | 0.0961 | 0.4908 | 0.0105 | 0.0155 | 0.0252 | 0.0171 | 1.35 |
| F a | 0.3373 | 0.4444 | 0.4438 | 0.0093 | 0.0126 | 0.0354 | 0.0191 | 1.51 |
| F a | 0.0562 | 0.6809 | 0.9912 | 0.0247 | 0.0600 | 0.0780 | 0.0542 | 4.28 |
| F a | 0.8775 | 0.3805 | 0.5213 | 0.0099 | 0.0140 | 0.0236 | 0.0158 | 1.25 |
| F a | 0.2163 | 0.6867 | 0.6339 | 0.0255 | 0.0441 | 0.0685 | 0.0460 | 3.63 |
| F a | 0.7438 | 0.6339 | 0.8904 | 0.0223 | 0.0593 | 0.1449 | 0.0755 | 5.96 |
| F a | 0.0341 | 0.8997 | 0.1722 | 0.0183 | 0.0249 | 0.0276 | 0.0236 | 1.86 |
| F a | 0.8835 | 0.0460 | 0.7160 | 0.0355 | 0.0712 | 0.0932 | 0.0667 | 5.26 |
| F a | 0.5326 | 0.3978 | 0.6212 | 0.0163 | 0.0214 | 0.0275 | 0.0217 | 1.72 |
| F a | 0.9913 | 0.6552 | 0.3308 | 0.0074 | 0.0152 | 0.0383 | 0.0203 | 1.60 |
| F a | 0.0602 | 0.0661 | 0.8998 | 0.0337 | 0.0445 | 0.1312 | 0.0698 | 5.51 |
| F a | 0.2826 | 0.4767 | 0.8183 | 0.0334 | 0.0588 | 0.0900 | 0.0607 | 4.80 |
| F a | 0.3588 | 0.1019 | 0.0917 | 0.0330 | 0.0473 | 0.0827 | 0.0543 | 4.29 |
| F a | 0.2453 | 0.1720 | 0.7101 | 0.0470 | 0.0520 | 0.1133 | 0.0708 | 5.59 |
| F a | 0.5891 | 0.1628 | 0.9138 | 0.0313 | 0.0706 | 0.1529 | 0.0849 | 6.71 |
| F a | 0.3176 | 0.7926 | 0.8046 | 0.0180 | 0.0459 | 0.0848 | 0.0496 | 3.92 |
| F a | 0.2410 | 0.8565 | 0.3482 | 0.0090 | 0.0127 | 0.0370 | 0.0196 | 1.55 |
| F a | 0.6255 | 0.1810 | 0.5027 | 0.0080 | 0.0166 | 0.0294 | 0.0180 | 1.42 |
| F a | 0.5848 | 0.6421 | 0.4655 | 0.0075 | 0.0153 | 0.0366 | 0.0198 | 1.57 |
| F a | 0.9468 | 0.1190 | 0.2891 | 0.0080 | 0.0167 | 0.0365 | 0.0204 | 1.61 |
| F a | 0.3863 | 0.2000 | 0.3044 | 0.0108 | 0.0163 | 0.0219 | 0.0163 | 1.29 |
| F a | 0.8869 | 0.8772 | 0.4427 | 0.0121 | 0.0173 | 0.0233 | 0.0176 | 1.39 |
| F a | 0.0321 | 0.4557 | 0.1704 | 0.0191 | 0.0298 | 0.0440 | 0.0310 | 2.45 |
| F a | 0.9912 | 0.3641 | 0.9926 | 0.0233 | 0.0420 | 0.1011 | 0.0555 | 4.38 |
| F a | 0.5389 | 0.8364 | 0.6281 | 0.0224 | 0.0273 | 0.0529 | 0.0342 | 2.70 |
| F a | 0.8855 | 0.3588 | 0.7629 | 0.0339 | 0.0424 | 0.0842 | 0.0535 | 4.23 |
| Si a | 0.6040 | 0.4117 | 0.4864 | 0.0069 | 0.0092 | 0.0210 | 0.0124 | 0.98 |
| Si a | 0.9751 | 0.8850 | 0.3064 | 0.0070 | 0.0089 | 0.0226 | 0.0128 | 1.01 |
| Si a | 0.0192 | 0.1607 | 0.7699 | 0.0275 | 0.0387 | 0.0482 | 0.0381 | 3.01 |
| Se a | 0.6267 | 0.1007 | 0.0584 | 0.0230 | 0.0324 | 0.0603 | 0.0385 | 3.04 |
| Se a | 0.8547 | 0.5564 | 0.0308 | 0.0202 | 0.0253 | 0.0549 | 0.0335 | 2.64 |
| Se a | 0.4277 | 0.6314 | 0.7309 | 0.0183 | 0.0212 | 0.0412 | 0.0269 | 2.12 |
| Y a | 0.5015 | 0.9546 | 0.4397 | 0.0066 | 0.0093 | 0.0195 | 0.0118 | 0.93 |
| Y a | 0.0760 | 0.3420 | 0.3586 | 0.0066 | 0.0091 | 0.0180 | 0.0112 | 0.89 |

| T (K) | Mean U of F | Mean U of Si | Mean U of Se | Mean U of Y |
| --- | --- | --- | --- | --- |
| 0 | 0.0056 | 0.0027 | 0.0026 | 0.0015 |
| 100 | 0.0149 | 0.0077 | 0.0114 | 0.0042 |
| 200 | 0.0275 | 0.0144 | 0.0221 | 0.0078 |
| 300 | 0.0405 | 0.0211 | 0.0330 | 0.0115 |
| 400 | 0.0536 | 0.0279 | 0.0439 | 0.0153 |
| 600 | 0.0800 | 0.0416 | 0.0657 | 0.0228 |
| 900 | 0.1197 | 0.0622 | 0.0985 | 0.0341 |

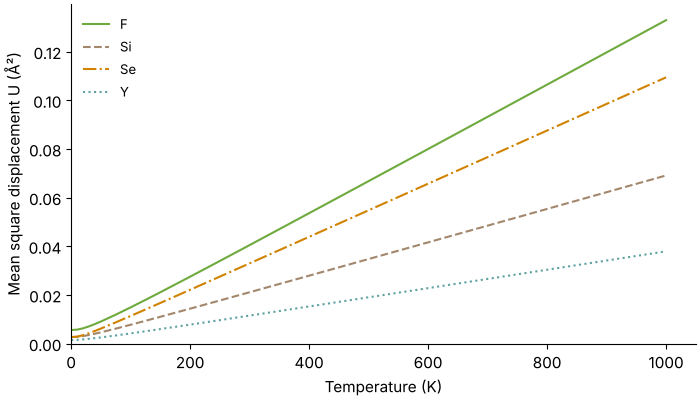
The harmonic mean square displacement along one direction in F3, averaged over directions and over each element's atoms. What remains at 0 K is zero-point motion.

#### The strongest X-ray line, worked through

For 1 1 1, d = 5.0014 Å, so 2θ = 17.72° and sin θ/λ = 0.1000 per Å. Each element's sum is over its atoms in the calculated cell of 38, and holds their phases and thermal factors.

| Element | f (electrons) | Sum, real part | Imaginary part |
| --- | --- | --- | --- |
| F | 8.30 | −0.845 | −2.398 |
| Si | 12.13 | 0.425 | 0.547 |
| Se | 31.46 | −0.447 | −1.539 |
| Y | 35.37 | 0.953 | −1.583 |

Adding f times each sum gives |F| = 119.0 electrons. The line's strength is |F|² times the number of equivalent reflections, 2, times the Lorentz and polarisation factor (1 + cos²2θ)/(sin²θ·cos θ) = 81.4. Neutrons have the same form without the factor 1 + cos²2θ.

#### Lines

From 2θ = 3.1° to 70°, 408 distinct reflections reach 1% of the strongest for X-rays or for neutrons. These are the 150 strongest. Reflections that overlap are listed apart.

| h k l | d (Å) | 2θ (°) | Equivalents | X-ray F (electrons) | X-ray strength (strongest = 100) | Neutron F (fm) | Neutron strength (strongest = 100) |
| --- | --- | --- | --- | --- | --- | --- | --- |
| 0 0 1 | 12.0873 | 7.31 | 2 | 45.7 | 88.9 | 15.1 | 79.6 |
| 0 1 0 | 7.3491 | 12.03 | 2 | 27.6 | 11.8 | 12.5 | 20.1 |
| 0 1 1 | 6.9734 | 12.68 | 2 | 50.0 | 34.9 | 14.2 | 23.4 |
| 0 0 2 | 6.0436 | 14.65 | 2 | 68.6 | 49.1 | 25.5 | 56.6 |
| 0 1 −1 | 5.7586 | 15.37 | 2 | 39.4 | 14.7 | 14.0 | 15.5 |
| 1 0 −1 | 5.5073 | 16.08 | 2 | 92.1 | 73.1 | 25.9 | 48.8 |
| 1 0 1 | 5.3985 | 16.41 | 2 | 63.4 | 33.2 | 27.4 | 52.5 |
| 0 1 2 | 5.2485 | 16.88 | 2 | 20.1 | 3.1 | 13.1 | 11.3 |
| 1 1 0 | 5.1807 | 17.10 | 2 | 41.9 | 13.3 | 4.4 | 1.2 |
| 1 1 1 | 5.0014 | 17.72 | 2 | 119.0 | 100.0 | 35.8 | 77.2 |
| 1 1 −1 | 4.5536 | 19.48 | 2 | 72.0 | 30.1 | 39.8 | 79.3 |
| 1 0 −2 | 4.3506 | 20.40 | 2 | 85.7 | 38.8 | 29.0 | 38.3 |
| 1 −1 0 | 4.3288 | 20.50 | 2 | 52.4 | 14.3 | 8.7 | 3.4 |
| −1 1 1 | 4.2740 | 20.77 | 2 | 70.8 | 25.5 | 14.5 | 9.3 |
| 1 0 2 | 4.2441 | 20.91 | 2 | 116.7 | 68.3 | 46.4 | 93.6 |
| 1 1 2 | 4.2113 | 21.08 | 2 | 48.2 | 11.5 | 16.6 | 11.8 |
| 0 0 3 | 4.0291 | 22.04 | 2 | 147.2 | 97.3 | 42.5 | 70.9 |
| 1 −1 1 | 3.9020 | 22.77 | 2 | 66.6 | 18.6 | 38.1 | 53.6 |
| −1 1 2 | 3.7848 | 23.49 | 2 | 98.2 | 38.0 | 41.4 | 59.5 |
| 0 2 1 | 3.7447 | 23.74 | 2 | 149.0 | 85.4 | 50.2 | 85.7 |
| 1 1 −2 | 3.7041 | 24.01 | 2 | 112.0 | 47.2 | 29.0 | 27.9 |
| 1 2 1 | 3.4779 | 25.59 | 2 | 108.4 | 38.6 | 37.0 | 40.3 |
| 1 2 0 | 3.4350 | 25.92 | 2 | 69.6 | 15.5 | 19.0 | 10.4 |
| 1 0 −3 | 3.4024 | 26.17 | 2 | 61.2 | 11.7 | 19.4 | 10.6 |
| 1 1 3 | 3.4004 | 26.19 | 2 | 67.5 | 14.3 | 23.5 | 15.5 |
| 1 0 3 | 3.3258 | 26.78 | 2 | 72.3 | 15.6 | 19.5 | 10.2 |
| 0 2 −1 | 3.3242 | 26.80 | 2 | 94.8 | 26.8 | 28.8 | 22.4 |
| 1 −1 2 | 3.3027 | 26.98 | 2 | 107.4 | 33.9 | 24.1 | 15.5 |
| −1 1 3 | 3.1852 | 27.99 | 2 | 65.5 | 11.7 | 22.0 | 12.1 |
| 0 2 3 | 3.0587 | 29.17 | 2 | 65.3 | 10.6 | 20.7 | 9.8 |
| 2 0 0 | 3.0544 | 29.21 | 2 | 93.8 | 21.8 | 32.6 | 24.3 |
| 0 0 4 | 3.0218 | 29.54 | 2 | 57.2 | 7.9 | 25.4 | 14.5 |
| 2 1 1 | 2.9750 | 30.01 | 2 | 79.9 | 14.9 | 32.0 | 22.3 |
| 2 0 1 | 2.9441 | 30.34 | 2 | 84.1 | 16.2 | 23.1 | 11.3 |
| 1 2 3 | 2.8917 | 30.90 | 2 | 101.5 | 22.7 | 23.6 | 11.5 |
| 2 1 −1 | 2.8880 | 30.94 | 2 | 74.3 | 12.1 | 29.4 | 17.8 |
| 0 2 −2 | 2.8793 | 31.03 | 2 | 101.0 | 22.2 | 12.9 | 3.4 |
| −1 2 2 | 2.8419 | 31.45 | 2 | 99.8 | 21.1 | 25.7 | 13.2 |
| 2 0 −2 | 2.7536 | 32.49 | 2 | 73.4 | 10.7 | 26.0 | 12.7 |
| 1 0 −4 | 2.7356 | 32.71 | 2 | 87.0 | 14.8 | 18.5 | 6.3 |
| 2 0 2 | 2.6993 | 33.16 | 2 | 27.9 | 1.5 | 36.6 | 24.2 |
| 1 0 4 | 2.6823 | 33.38 | 2 | 15.6 | 0.5 | 25.7 | 11.8 |
| 2 −1 0 | 2.6555 | 33.73 | 2 | 74.3 | 10.1 | 9.8 | 1.7 |
| −1 2 3 | 2.6013 | 34.45 | 2 | 7.8 | 0.1 | 37.1 | 23.1 |
| −2 1 2 | 2.5245 | 35.53 | 2 | 107.0 | 18.6 | 45.9 | 33.5 |
| 2 2 −1 | 2.4684 | 36.37 | 2 | 47.6 | 3.5 | 27.0 | 11.1 |
| 0 2 −3 | 2.4661 | 36.40 | 2 | 26.0 | 1.0 | 24.7 | 9.3 |
| 1 −2 2 | 2.4628 | 36.45 | 2 | 40.0 | 2.5 | 38.8 | 22.9 |
| 0 0 5 | 2.4175 | 37.16 | 2 | 36.0 | 1.9 | 26.3 | 10.1 |
| 2 0 3 | 2.4055 | 37.35 | 2 | 45.3 | 3.0 | 27.7 | 11.1 |
| 1 2 −3 | 2.4035 | 37.39 | 2 | 38.2 | 2.1 | 26.6 | 10.3 |
| 1 −1 4 | 2.3266 | 38.67 | 2 | 31.9 | 1.4 | 37.4 | 19.1 |
| 2 2 3 | 2.3194 | 38.79 | 2 | 48.2 | 3.1 | 35.7 | 17.2 |
| 1 3 3 | 2.2958 | 39.21 | 2 | 41.3 | 2.2 | 53.1 | 37.4 |
| 2 2 −2 | 2.2768 | 39.55 | 2 | 75.1 | 7.2 | 87.4 | 100.0 |
| 1 0 −5 | 2.2671 | 39.73 | 2 | 99.3 | 12.5 | 60.0 | 46.7 |
| −1 1 5 | 2.2522 | 40.00 | 2 | 11.0 | 0.2 | 47.0 | 28.3 |
| 0 2 5 | 2.2518 | 40.01 | 2 | 8.9 | 0.1 | 34.7 | 15.4 |
| 1 0 5 | 2.2290 | 40.43 | 2 | 110.2 | 14.9 | 43.6 | 23.9 |
| 2 1 4 | 2.2071 | 40.85 | 2 | 57.7 | 4.0 | 30.6 | 11.5 |
| 1 −2 3 | 2.1855 | 41.27 | 2 | 74.3 | 6.5 | 57.1 | 39.5 |
| −2 2 1 | 2.1854 | 41.28 | 2 | 9.3 | 0.1 | 27.7 | 9.3 |
| −1 3 1 | 2.1854 | 41.28 | 2 | 53.2 | 3.3 | 30.0 | 10.9 |
| 1 2 5 | 2.1757 | 41.47 | 2 | 59.7 | 4.1 | 34.6 | 14.4 |
| 0 1 −5 | 2.1637 | 41.71 | 2 | 94.8 | 10.2 | 63.8 | 48.5 |
| −1 3 2 | 2.1574 | 41.84 | 2 | 98.3 | 10.9 | 61.0 | 44.0 |
| 1 −3 0 | 2.1438 | 42.12 | 2 | 10.8 | 0.1 | 31.4 | 11.6 |
| −2 2 2 | 2.1370 | 42.26 | 2 | 65.0 | 4.7 | 51.9 | 31.3 |
| 2 3 1 | 2.1354 | 42.29 | 2 | 92.3 | 9.4 | 31.8 | 11.8 |
| 2 −1 3 | 2.1232 | 42.54 | 2 | 60.6 | 4.0 | 29.5 | 10.0 |
| 0 2 −4 | 2.1227 | 42.56 | 2 | 84.2 | 7.7 | 32.5 | 12.1 |
| 2 0 4 | 2.1221 | 42.57 | 2 | 85.0 | 7.9 | 37.0 | 15.8 |
| 1 3 4 | 2.1133 | 42.75 | 2 | 55.2 | 3.3 | 38.3 | 16.7 |
| 2 2 4 | 2.1056 | 42.92 | 2 | 38.4 | 1.6 | 51.3 | 29.7 |
| −2 1 4 | 2.0999 | 43.04 | 2 | 74.2 | 5.9 | 45.1 | 22.9 |
| 1 1 −5 | 2.0897 | 43.26 | 2 | 95.7 | 9.6 | 32.0 | 11.5 |
| −1 3 3 | 2.0671 | 43.76 | 2 | 90.8 | 8.5 | 33.7 | 12.5 |
| 0 1 6 | 2.0578 | 43.97 | 2 | 88.7 | 8.0 | 44.5 | 21.5 |
| −1 2 5 | 2.0551 | 44.03 | 2 | 103.3 | 10.8 | 48.7 | 25.7 |
| 3 1 1 | 2.0430 | 44.30 | 2 | 110.3 | 12.1 | 51.8 | 28.7 |
| 3 0 0 | 2.0363 | 44.46 | 2 | 30.8 | 0.9 | 46.6 | 23.1 |
| −2 2 3 | 2.0317 | 44.56 | 2 | 93.1 | 8.5 | 61.7 | 40.3 |
| 3 1 −1 | 2.0197 | 44.84 | 2 | 102.6 | 10.2 | 46.0 | 22.1 |
| 3 0 −1 | 2.0162 | 44.92 | 2 | 57.9 | 3.2 | 41.4 | 17.9 |
| 2 3 3 | 2.0082 | 45.11 | 2 | 72.9 | 5.1 | 54.3 | 30.6 |
| 3 0 1 | 1.9999 | 45.31 | 2 | 46.0 | 2.0 | 57.6 | 34.1 |
| 3 1 2 | 1.9713 | 46.00 | 2 | 130.7 | 15.6 | 60.6 | 36.8 |
| 3 0 −2 | 1.9443 | 46.68 | 2 | 86.2 | 6.6 | 30.6 | 9.1 |
| −1 3 4 | 1.9357 | 46.90 | 2 | 55.1 | 2.7 | 35.6 | 12.3 |
| −1 1 6 | 1.9354 | 46.91 | 2 | 53.1 | 2.5 | 32.1 | 10.0 |
| 1 −2 4 | 1.9334 | 46.96 | 2 | 52.6 | 2.4 | 40.9 | 16.2 |
| 1 3 5 | 1.9181 | 47.36 | 2 | 61.0 | 3.2 | 49.3 | 23.2 |
| 1 3 −3 | 1.9173 | 47.38 | 2 | 66.4 | 3.8 | 34.0 | 11.0 |
| 3 0 2 | 1.9154 | 47.43 | 2 | 71.2 | 4.3 | 46.8 | 20.8 |
| 1 0 6 | 1.8993 | 47.85 | 2 | 102.2 | 8.7 | 58.1 | 31.6 |
| 1 2 6 | 1.8979 | 47.89 | 2 | 99.9 | 8.3 | 36.2 | 12.3 |
| 2 2 5 | 1.8936 | 48.01 | 2 | 59.9 | 3.0 | 34.5 | 11.1 |
| 1 4 1 | 1.8927 | 48.03 | 2 | 108.5 | 9.8 | 61.8 | 35.6 |
| 1 4 2 | 1.8859 | 48.22 | 2 | 163.1 | 21.9 | 85.8 | 68.1 |
| 3 2 −1 | 1.8853 | 48.23 | 2 | 58.3 | 2.8 | 34.5 | 11.0 |
| 0 4 1 | 1.8768 | 48.46 | 2 | 54.1 | 2.4 | 32.8 | 9.9 |
| 1 4 0 | 1.8543 | 49.09 | 2 | 68.5 | 3.7 | 39.8 | 14.2 |
| 0 2 −5 | 1.8470 | 49.30 | 2 | 106.8 | 8.9 | 63.5 | 36.0 |
| 0 4 0 | 1.8373 | 49.58 | 2 | 121.6 | 11.4 | 90.0 | 71.5 |
| 1 2 −5 | 1.8243 | 49.95 | 2 | 60.6 | 2.8 | 32.8 | 9.4 |
| 2 −2 3 | 1.8023 | 50.61 | 2 | 62.0 | 2.8 | 37.2 | 11.8 |
| −2 3 1 | 1.7867 | 51.08 | 2 | 73.7 | 3.9 | 35.4 | 10.5 |
| 2 −3 0 | 1.7619 | 51.85 | 2 | 102.3 | 7.3 | 34.6 | 9.8 |
| 0 4 −1 | 1.7615 | 51.86 | 2 | 74.4 | 3.9 | 46.6 | 17.8 |
| 0 4 4 | 1.7434 | 52.44 | 2 | 92.6 | 5.8 | 43.3 | 15.1 |
| 3 1 4 | 1.7306 | 52.86 | 2 | 97.9 | 6.4 | 46.1 | 16.9 |
| 2 1 6 | 1.7270 | 52.98 | 2 | 108.5 | 7.8 | 49.8 | 19.7 |
| 3 3 0 | 1.7269 | 52.98 | 2 | 97.0 | 6.2 | 34.3 | 9.3 |
| 0 0 7 | 1.7268 | 52.99 | 2 | 105.5 | 7.4 | 66.5 | 35.0 |
| −2 3 3 | 1.7237 | 53.09 | 2 | 104.9 | 7.3 | 61.4 | 29.7 |
| 3 3 2 | 1.7202 | 53.21 | 2 | 67.6 | 3.0 | 35.4 | 9.9 |
| −1 4 1 | 1.7093 | 53.57 | 2 | 84.6 | 4.6 | 35.2 | 9.6 |
| 3 0 −4 | 1.7084 | 53.60 | 2 | 80.9 | 4.2 | 43.5 | 14.7 |
| −1 4 2 | 1.7077 | 53.63 | 2 | 56.3 | 2.0 | 35.4 | 9.7 |
| −1 1 7 | 1.6891 | 54.26 | 2 | 40.4 | 1.0 | 54.1 | 22.3 |
| 1 4 −2 | 1.6778 | 54.66 | 2 | 46.9 | 1.4 | 39.0 | 11.5 |
| 3 1 −4 | 1.6756 | 54.74 | 2 | 67.7 | 2.8 | 41.5 | 13.0 |
| 3 −1 3 | 1.6532 | 55.54 | 2 | 119.0 | 8.4 | 53.2 | 20.7 |
| 2 −2 4 | 1.6513 | 55.61 | 2 | 72.0 | 3.1 | 55.0 | 22.2 |
| 2 −3 2 | 1.6201 | 56.78 | 2 | 89.4 | 4.5 | 48.5 | 16.7 |
| 3 1 5 | 1.5957 | 57.73 | 2 | 81.6 | 3.6 | 46.0 | 14.6 |
| 0 3 7 | 1.5786 | 58.42 | 2 | 75.9 | 3.1 | 39.1 | 10.3 |
| 3 0 −5 | 1.5768 | 58.49 | 2 | 99.6 | 5.3 | 48.7 | 16.0 |
| 4 1 0 | 1.5522 | 59.51 | 2 | 62.6 | 2.0 | 47.4 | 14.8 |
| 3 −1 4 | 1.5419 | 59.94 | 2 | 87.5 | 3.8 | 56.3 | 20.6 |
| 4 1 −1 | 1.5357 | 60.21 | 2 | 87.1 | 3.8 | 55.2 | 19.7 |
| 0 4 6 | 1.5294 | 60.49 | 2 | 71.1 | 2.5 | 38.1 | 9.3 |
| 2 0 −7 | 1.5194 | 60.93 | 2 | 111.4 | 6.0 | 75.7 | 36.4 |
| 3 4 2 | 1.5183 | 60.97 | 2 | 81.2 | 3.2 | 39.4 | 9.9 |
| 3 3 −3 | 1.5179 | 60.99 | 2 | 100.4 | 4.9 | 55.3 | 19.4 |
| 0 5 1 | 1.4978 | 61.90 | 2 | 39.3 | 0.7 | 44.5 | 12.3 |
| 1 5 0 | 1.4917 | 62.18 | 2 | 55.8 | 1.4 | 47.8 | 14.1 |
| 4 0 −2 | 1.4895 | 62.29 | 2 | 74.1 | 2.5 | 38.8 | 9.3 |
| 4 2 −1 | 1.4872 | 62.39 | 2 | 83.0 | 3.2 | 39.7 | 9.7 |
| 4 0 2 | 1.4720 | 63.11 | 2 | 24.6 | 0.3 | 41.5 | 10.4 |
| 1 5 −1 | 1.4440 | 64.48 | 2 | 38.0 | 0.6 | 44.3 | 11.5 |
| 0 3 8 | 1.4292 | 65.23 | 2 | 54.0 | 1.2 | 39.9 | 9.1 |
| −2 4 4 | 1.4209 | 65.65 | 2 | 94.5 | 3.7 | 40.2 | 9.2 |
| 0 4 7 | 1.4180 | 65.81 | 2 | 85.8 | 3.0 | 60.5 | 20.8 |
| 4 0 3 | 1.4165 | 65.89 | 2 | 34.7 | 0.5 | 42.5 | 10.2 |
| 3 1 −6 | 1.4162 | 65.90 | 2 | 58.8 | 1.4 | 44.4 | 11.2 |
| 4 3 2 | 1.4104 | 66.21 | 2 | 75.9 | 2.3 | 43.7 | 10.7 |
| 1 1 −8 | 1.4026 | 66.62 | 2 | 59.3 | 1.4 | 41.1 | 9.4 |
| 4 1 4 | 1.3920 | 67.20 | 2 | 63.9 | 1.6 | 47.5 | 12.5 |
| 2 1 8 | 1.3867 | 67.49 | 2 | 104.7 | 4.2 | 72.7 | 29.0 |

### Limits

As a test, six supercells were drawn from the harmonic phonons' own distribution of displacements, with zero-point motion. This is the rms force that the harmonic constants miss in them, as a share of the whole, at the first of 100, 300 and 600 K where it passes 40%. The test's supercell is smaller than the phonons', and has harmonic constants of its own. A large share need not shift an element's mean frequency much.

| T (K) | All atoms of F3 | F | Si | Se | Y |
| --- | --- | --- | --- | --- | --- |
| 300 | 47% | 51% | 31% | 50% | 26% |

Texture, absorption, anomalous scattering and diffuse scattering are left out. Each ordering is periodic, so lines that come only from its order would be weaker, broader or absent in a disordered sample. With the force constants interpolated between the supercell's own wave vectors, F3 has imaginary modes down to 0.87i THz, which are left out of any sum that meets them. At q = (0, 0, 1/2) in the conventional cell's reciprocal axes, interpolation gives 0.87i THz, and a supercell that holds that wave vector gives 0.34 THz. So that mode is an artefact of the interpolation. False softness tends to overstate the atoms' thermal motion, and makes other values that hang on the lowest modes less sure. In F3 47% of the rms force at 300 K isn't harmonic, so its values at that temperature and above are rough. No separate long-range electric term is added to the phonons, so the splitting of longitudinal from transverse optical modes is missing at Γ and rough near it.

## Local structure and the atoms' vibrations of polymorph F3

The phonons here are calculated in the learned interatomic potential that was used for the structure search.

Total scattering and X-ray absorption fine structure see distances between atoms, blurred by vibration. Neighbours tend to move together, so the blur is less than their separate motions would give. For two atoms joined by the unit vector d, the mean square relative displacement is σ² = d·U₁·d + d·U₂·d − 2⟨(d·u₁)(d·u₂)⟩, where U is an atom's own mean square displacement and the last term is summed over all the phonons with their phases.

Polymorph F3's values are those of ordering F3-2 (P1, 38 atoms) alone. It stands for 100% of the weight at 300 K, which is its own and that of any other orderings that weren't calculated and are assigned to it. It is periodic, so disorder among the sites isn't included.

### Polymorph F3

The phonons are the learned potential's, from a supercell of 2774 atoms and a mesh of 10×8×6 wave vectors. Distances are those of its static structure, with no thermal expansion.

#### Near contacts

Each row is a set of contacts that symmetry makes equal, in the first shell of its two elements. Two elements are listed if their shortest distance is within 1.25 times the larger of their nearest-neighbour distances. A shell ends at the widest gap in their distances that begins within 1.35 times the shortest. σ² is in Å². The last column is the share of the two atoms' separate motion at 300 K that their moving together removes.

| Pair | Length (Å) | In the primitive cell | σ² at 20 K | σ² at 100 K | σ² at 200 K | σ² at 300 K | σ² at 450 K | σ² at 600 K | Correlation |
| --- | --- | --- | --- | --- | --- | --- | --- | --- | --- |
| Si–F | 1.546 | 1 | 0.0015 | 0.0015 | 0.0015 | 0.0015 | 0.0016 | 0.0018 | 98% |
| Si–F | 1.549 | 1 | 0.0015 | 0.0015 | 0.0015 | 0.0015 | 0.0016 | 0.0018 | 98% |
| Si–F | 1.557 | 1 | 0.0015 | 0.0015 | 0.0015 | 0.0016 | 0.0017 | 0.0019 | 98% |
| Si–F | 1.562 | 1 | 0.0016 | 0.0016 | 0.0016 | 0.0016 | 0.0017 | 0.0019 | 98% |
| Si–F | 1.619 | 1 | 0.0018 | 0.0018 | 0.0019 | 0.0019 | 0.0022 | 0.0025 | 96% |
| Si–F | 1.641 | 1 | 0.0020 | 0.0020 | 0.0021 | 0.0022 | 0.0025 | 0.0030 | 95% |
| Si–F | 1.676 | 1 | 0.0022 | 0.0022 | 0.0022 | 0.0024 | 0.0029 | 0.0034 | 87% |
| Si–F | 1.680 | 1 | 0.0022 | 0.0022 | 0.0023 | 0.0025 | 0.0029 | 0.0035 | 87% |
| Si–F | 1.683 | 1 | 0.0022 | 0.0022 | 0.0023 | 0.0025 | 0.0030 | 0.0035 | 83% |
| Si–F | 1.688 | 1 | 0.0023 | 0.0023 | 0.0024 | 0.0026 | 0.0031 | 0.0037 | 83% |
| Si–F | 1.697 | 1 | 0.0023 | 0.0023 | 0.0024 | 0.0026 | 0.0032 | 0.0038 | 86% |
| Si–F | 1.697 | 1 | 0.0023 | 0.0023 | 0.0024 | 0.0026 | 0.0031 | 0.0038 | 83% |
| Si–F | 1.697 | 1 | 0.0023 | 0.0023 | 0.0024 | 0.0027 | 0.0032 | 0.0038 | 94% |
| Si–F | 1.699 | 1 | 0.0023 | 0.0023 | 0.0024 | 0.0027 | 0.0032 | 0.0039 | 93% |
| Si–F | 1.713 | 1 | 0.0024 | 0.0024 | 0.0026 | 0.0028 | 0.0034 | 0.0042 | 81% |
| Si–F | 1.733 | 1 | 0.0026 | 0.0026 | 0.0028 | 0.0031 | 0.0038 | 0.0047 | 83% |
| Se–F | 1.663 | 1 | 0.0014 | 0.0014 | 0.0014 | 0.0015 | 0.0017 | 0.0020 | 98% |
| Se–F | 1.668 | 1 | 0.0015 | 0.0015 | 0.0015 | 0.0015 | 0.0018 | 0.0020 | 98% |
| Se–F | 1.673 | 1 | 0.0015 | 0.0015 | 0.0015 | 0.0016 | 0.0018 | 0.0021 | 97% |
| Se–F | 1.677 | 1 | 0.0015 | 0.0015 | 0.0015 | 0.0016 | 0.0018 | 0.0022 | 97% |
| Se–F | 1.681 | 1 | 0.0015 | 0.0015 | 0.0015 | 0.0016 | 0.0018 | 0.0022 | 96% |
| Se–F | 1.684 | 1 | 0.0015 | 0.0015 | 0.0015 | 0.0016 | 0.0019 | 0.0022 | 98% |
| Se–F | 1.730 | 1 | 0.0017 | 0.0017 | 0.0018 | 0.0019 | 0.0023 | 0.0027 | 97% |
| Se–F | 1.746 | 1 | 0.0018 | 0.0018 | 0.0019 | 0.0021 | 0.0025 | 0.0031 | 95% |
| Se–F | 1.803 | 1 | 0.0021 | 0.0022 | 0.0023 | 0.0027 | 0.0034 | 0.0042 | 97% |
| Se–F | 1.823 | 1 | 0.0022 | 0.0023 | 0.0025 | 0.0029 | 0.0037 | 0.0046 | 96% |
| Se–F | 1.937 | 1 | 0.0027 | 0.0028 | 0.0033 | 0.0040 | 0.0054 | 0.0068 | 91% |
| Se–F | 1.954 | 1 | 0.0028 | 0.0029 | 0.0033 | 0.0041 | 0.0054 | 0.0069 | 93% |
| Y–F | 2.166 | 1 | 0.0028 | 0.0029 | 0.0033 | 0.0041 | 0.0054 | 0.0069 | 81% |
| Y–F | 2.174 | 1 | 0.0029 | 0.0030 | 0.0035 | 0.0044 | 0.0059 | 0.0075 | 84% |
| Y–F | 2.178 | 1 | 0.0029 | 0.0030 | 0.0035 | 0.0043 | 0.0058 | 0.0074 | 80% |
| Y–F | 2.196 | 1 | 0.0030 | 0.0032 | 0.0038 | 0.0049 | 0.0066 | 0.0085 | 83% |
| Y–F | 2.246 | 1 | 0.0032 | 0.0035 | 0.0045 | 0.0059 | 0.0081 | 0.0105 | 84% |
| Y–F | 2.247 | 1 | 0.0033 | 0.0036 | 0.0046 | 0.0059 | 0.0082 | 0.0106 | 86% |
| Y–F | 2.264 | 1 | 0.0028 | 0.0031 | 0.0040 | 0.0052 | 0.0071 | 0.0092 | 75% |
| Y–F | 2.280 | 1 | 0.0030 | 0.0033 | 0.0043 | 0.0056 | 0.0078 | 0.0101 | 69% |
| Y–F | 2.281 | 1 | 0.0029 | 0.0032 | 0.0043 | 0.0056 | 0.0077 | 0.0100 | 74% |
| Y–F | 2.292 | 1 | 0.0028 | 0.0032 | 0.0043 | 0.0056 | 0.0077 | 0.0100 | 61% |
| Y–F | 2.294 | 1 | 0.0028 | 0.0032 | 0.0043 | 0.0056 | 0.0078 | 0.0101 | 61% |
| Y–F | 2.305 | 1 | 0.0032 | 0.0037 | 0.0050 | 0.0066 | 0.0093 | 0.0121 | 66% |
| Y–F | 2.321 | 1 | 0.0035 | 0.0039 | 0.0052 | 0.0069 | 0.0097 | 0.0126 | 80% |
| Y–F | 2.331 | 1 | 0.0036 | 0.0041 | 0.0056 | 0.0074 | 0.0105 | 0.0136 | 80% |
| Y–F | 2.337 | 1 | 0.0036 | 0.0040 | 0.0054 | 0.0071 | 0.0100 | 0.0130 | 68% |
| Y–F | 2.342 | 1 | 0.0036 | 0.0040 | 0.0054 | 0.0072 | 0.0102 | 0.0133 | 66% |

Where a shell is narrow, a measurement sees its thermal σ² and the static variance of its lengths added together. By kind, and split at any gap of over 0.2 Å, these are:

| Pair | Contacts in the primitive cell | Mean length (Å) | Static variance (Å²) | Thermal σ² at 20 K (Å²) | At 300 K | Range of lengths (Å) | Range of σ² at 300 K |
| --- | --- | --- | --- | --- | --- | --- | --- |
| Si–F | 16 | 1.652 | 0.0039 | 0.0021 | 0.0023 | 1.546 to 1.733 | 0.0015 to 0.0031 |
| Se–F | 12 | 1.753 | 0.0100 | 0.0018 | 0.0023 | 1.663 to 1.954 | 0.0015 to 0.0041 |
| Y–F | 16 | 2.266 | 0.0033 | 0.0031 | 0.0058 | 2.166 to 2.342 | 0.0041 to 0.0074 |

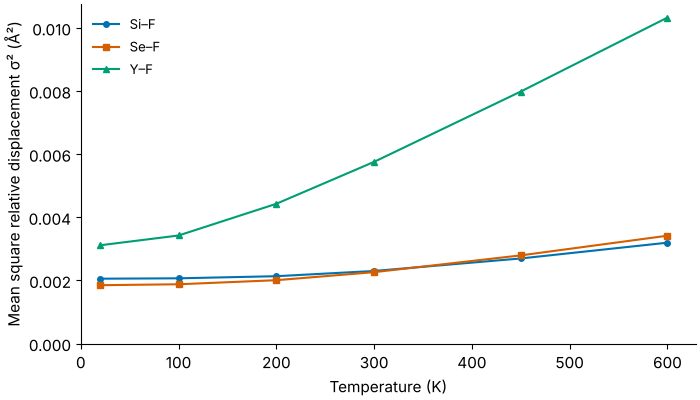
The mean σ² of each kind of near contact in F3. A stiff bond has a small value that rises slowly.

#### Pair distribution

Every pair within 13.5 Å adds a Gaussian of variance σ² at its distance. With ρᵢⱼ(r) the pairs of two elements per Å and per atom, each counted from both of its atoms, ρ the atoms per Å³ and w an element's weight, G(r) = Σ wᵢ·wⱼ·ρᵢⱼ(r)/(⟨w⟩²·r) − 4πr·ρ. Here ρ = 1/14.532. For X-rays w is taken as the atomic number, and for neutrons it is the natural element's scattering length in pymatgen's table. At 300 K, in 1/Å²:

| r (Å) | X-rays | neutrons |
| --- | --- | --- |
| 1.20 | −1.04 | −1.04 |
| 1.30 | −1.12 | −1.12 |
| 1.40 | −1.21 | −1.21 |
| 1.50 | −0.85 | −0.89 |
| 1.60 | 0.49 | 0.21 |
| 1.70 | 3.91 | 2.79 |
| 1.80 | −0.08 | −0.44 |
| 1.90 | −0.95 | −1.14 |
| 2.00 | −1.27 | −1.40 |
| 2.10 | −0.94 | −1.26 |
| 2.20 | 0.96 | 0.07 |
| 2.30 | 2.17 | 2.11 |
| 2.40 | 1.41 | 2.88 |
| 2.50 | −0.21 | 1.00 |
| 2.60 | −0.86 | −0.02 |
| 2.70 | −0.95 | −0.08 |
| 2.80 | −0.93 | 0.09 |
| 2.90 | −1.07 | −0.10 |
| 3.00 | −1.31 | −0.48 |
| 3.10 | −1.52 | −0.86 |
| 3.20 | −1.36 | −1.03 |
| 3.30 | −0.97 | −0.79 |
| 3.40 | −1.20 | −0.75 |
| 3.50 | −0.63 | −0.86 |
| 3.60 | −0.30 | −0.59 |
| 3.70 | −0.14 | −0.36 |
| 3.80 | 0.89 | −0.10 |
| 3.90 | 0.91 | −0.12 |
| 4.00 | 0.72 | −0.15 |
| 4.10 | 0.52 | −0.02 |
| 4.20 | 0.49 | 0.30 |
| 4.30 | 0.53 | 0.44 |
| 4.40 | 0.71 | 0.45 |
| 4.50 | 1.03 | 0.63 |
| 4.60 | 0.98 | 0.71 |
| 4.70 | 0.40 | 0.43 |
| 4.80 | 0.10 | 0.25 |
| 4.90 | 0.21 | 0.36 |
| 5.00 | 0.21 | 0.50 |
| 5.10 | −0.16 | 0.35 |
| 5.20 | −0.51 | 0.02 |
| 5.30 | −0.55 | −0.16 |
| 5.40 | −0.29 | −0.12 |
| 5.50 | −0.12 | −0.14 |
| 5.60 | −0.20 | −0.21 |
| 5.70 | −0.58 | −0.30 |
| 5.80 | −0.75 | −0.34 |
| 5.90 | −0.37 | −0.17 |
| 6.00 | 0.28 | 0.06 |
| 6.10 | 0.78 | 0.23 |
| 6.20 | 0.90 | 0.28 |
| 6.30 | 0.68 | 0.21 |
| 6.40 | 0.47 | 0.12 |
| 6.50 | 0.38 | 0.09 |
| 6.60 | 0.23 | 0.07 |
| 6.70 | 0.03 | 0.01 |
| 6.80 | −0.20 | −0.11 |
| 6.90 | −0.33 | −0.17 |
| 7.00 | −0.31 | −0.17 |
| 7.10 | −0.45 | −0.24 |
| 7.20 | −0.62 | −0.28 |
| 7.30 | −0.47 | −0.14 |
| 7.40 | −0.14 | 0.07 |
| 7.50 | 0.31 | 0.30 |
| 7.60 | 0.60 | 0.39 |
| 7.70 | 0.11 | 0.15 |
| 7.80 | −0.30 | −0.08 |
| 7.90 | −0.24 | −0.08 |
| 8.00 | −0.21 | −0.12 |

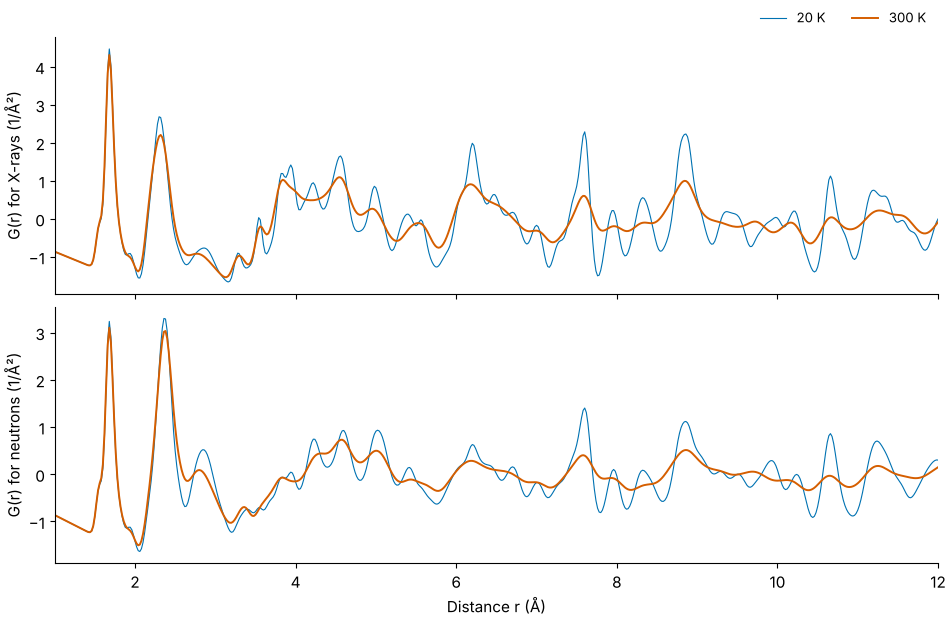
The reduced pair distribution function of F3 at 20 and 300 K, weighted for X-rays and for neutrons. The peaks' widths come from harmonic vibration alone, with no instrument's blur.

#### Kinetic energies and isotopes

An atom's kinetic energy K is half of its share of every mode's energy, and its mean force constant is its mass times its mean square angular frequency. K exceeds the classical 3kT/2 by an amount that, when hot, goes as the force constant over the mass, so among one element's sites the stiffest draws the heavy isotopes most. Modes too soft to count elsewhere are given their classical energy here. For a nominal isotope one unit heavier than the element's mean mass m, whether or not it has one, ln β = (K/kT − 3/2)/(m + 1), to first order in the mass. For the first site below at 300 K that is (46.440/25.852 − 1.5)/(19.00 + 1) = 14.82×10⁻³. Between two phases at equilibrium the difference of their 1000 ln β is the vibrational part of the fractionation, per thousand. In the heaviest elements the nucleus's size matters more.

| Element | Atoms | Nearest neighbour (Å) | K at 20 K (meV) | K at 300 K | K at 600 K | Force constant (N/m) | 1000 ln β at 300 K | At 600 K |
| --- | --- | --- | --- | --- | --- | --- | --- | --- |
| F | 1 | 1.823 | 25.907 | 46.440 | 81.617 | 125 | 14.82 | 3.93 |
| F | 1 | 1.733 | 34.099 | 49.827 | 83.451 | 182 | 21.37 | 5.70 |
| F | 1 | 1.803 | 26.080 | 46.724 | 81.787 | 130 | 15.37 | 4.09 |
| F | 1 | 1.699 | 35.128 | 50.661 | 83.946 | 198 | 22.98 | 6.18 |
| F | 1 | 2.166 | 28.641 | 46.472 | 81.571 | 123 | 14.88 | 3.88 |
| F | 1 | 1.680 | 34.425 | 50.653 | 83.995 | 200 | 22.97 | 6.23 |
| F | 1 | 1.668 | 33.150 | 51.509 | 84.656 | 223 | 24.63 | 6.87 |
| F | 1 | 1.697 | 35.092 | 50.622 | 83.929 | 197 | 22.91 | 6.16 |
| F | 1 | 1.673 | 33.484 | 51.521 | 84.631 | 222 | 24.65 | 6.84 |
| F | 1 | 1.746 | 28.554 | 48.332 | 82.725 | 160 | 18.48 | 5.00 |
| F | 1 | 1.619 | 34.368 | 51.464 | 84.602 | 222 | 24.54 | 6.81 |
| F | 1 | 1.549 | 31.686 | 52.401 | 85.548 | 259 | 26.35 | 7.73 |
| F | 1 | 1.641 | 34.211 | 50.855 | 84.171 | 207 | 23.36 | 6.40 |
| F | 1 | 1.683 | 33.623 | 50.257 | 83.777 | 193 | 22.20 | 6.02 |
| F | 1 | 1.562 | 32.048 | 52.123 | 85.293 | 249 | 25.81 | 7.48 |
| F | 1 | 1.730 | 28.989 | 48.911 | 83.082 | 172 | 19.60 | 5.34 |
| F | 1 | 1.663 | 33.345 | 51.864 | 84.879 | 231 | 25.31 | 7.08 |
| F | 1 | 1.546 | 32.309 | 52.731 | 85.758 | 266 | 26.99 | 7.93 |
| F | 1 | 1.684 | 32.319 | 51.022 | 84.333 | 213 | 23.68 | 6.55 |
| F | 1 | 1.681 | 32.610 | 50.979 | 84.320 | 212 | 23.60 | 6.54 |
| F | 1 | 1.676 | 34.155 | 50.517 | 83.923 | 198 | 22.71 | 6.16 |
| F | 1 | 1.697 | 33.807 | 50.115 | 83.661 | 189 | 21.93 | 5.90 |
| F | 1 | 1.688 | 33.818 | 50.289 | 83.785 | 193 | 22.26 | 6.02 |
| F | 1 | 1.713 | 33.074 | 49.661 | 83.391 | 180 | 21.05 | 5.64 |
| F | 1 | 2.178 | 28.078 | 46.120 | 81.378 | 117 | 14.20 | 3.70 |
| F | 1 | 1.697 | 35.219 | 50.740 | 83.992 | 199 | 23.14 | 6.22 |
| F | 1 | 1.937 | 24.948 | 45.457 | 81.064 | 108 | 12.92 | 3.39 |
| F | 1 | 1.677 | 33.659 | 51.471 | 84.595 | 221 | 24.55 | 6.81 |
| F | 1 | 1.954 | 25.613 | 45.482 | 81.058 | 107 | 12.97 | 3.39 |
| F | 1 | 1.557 | 32.411 | 52.314 | 85.430 | 254 | 26.18 | 7.62 |
| Si | 1 | 1.641 | 54.176 | 63.917 | 91.783 | 666 | 33.43 | 9.46 |
| Si | 1 | 1.619 | 53.937 | 63.833 | 91.766 | 666 | 33.32 | 9.45 |
| Si | 1 | 1.546 | 57.661 | 70.601 | 96.932 | 943 | 42.32 | 12.88 |
| Se | 1 | 1.663 | 24.292 | 47.438 | 82.333 | 622 | 4.19 | 1.16 |
| Se | 1 | 1.668 | 24.797 | 47.443 | 82.341 | 623 | 4.19 | 1.16 |
| Se | 1 | 1.673 | 24.721 | 47.461 | 82.352 | 625 | 4.20 | 1.16 |
| Y | 1 | 2.166 | 18.908 | 42.589 | 79.526 | 281 | 1.64 | 0.42 |
| Y | 1 | 2.174 | 19.055 | 42.628 | 79.546 | 284 | 1.66 | 0.43 |

### Limits

As a test, six supercells were drawn from the harmonic phonons' own distribution of displacements, with zero-point motion. This is the rms force that the harmonic constants miss in them, as a share of the whole, at the first of 100, 300 and 600 K where it passes 40%. The test's supercell is smaller than the phonons', and has harmonic constants of its own. A large share need not shift an element's mean frequency much.

| T (K) | All atoms of F3 | F | Si | Se | Y |
| --- | --- | --- | --- | --- | --- |
| 300 | 47% | 51% | 31% | 50% | 26% |

The motion is harmonic, so the peaks are symmetric. These values have no error bar of their own. With the force constants interpolated between the supercell's own wave vectors, F3 has imaginary modes down to 0.87i THz, which are left out of any sum that meets them. At q = (0, 0, 1/2) in the conventional cell's reciprocal axes, interpolation gives 0.87i THz, and a supercell that holds that wave vector gives 0.34 THz. So that mode is an artefact of the interpolation. False softness tends to overstate the atoms' thermal motion, and makes other values that hang on the lowest modes less sure. In F3 47% of the rms force at 300 K isn't harmonic, so its values at that temperature and above are rough. No separate long-range electric term is added to the phonons, so the splitting of longitudinal from transverse optical modes is missing at Γ and rough near it.

## Optical properties of Y2Si3Se3F30 in polymorph F3

Values are for ordering F3-1 (P1) alone. It stands for 100% of this polymorph's weight at 300 K, which includes any orderings that have no DFT of their own or relax to nearly the same structure.

#### Set-up

The cell has 38 atoms, and these vectors in Å, which fix the axes x, y and z and all fractional coordinates: a₁ = (6.1511, 0.0028, 0.0178); a₂ = (1.3823, 7.4825, 0.0110); a₃ = (0.2857, 2.7036, 11.7224). The ground state is that of r²SCAN+rVV10 in VASP, at 600 eV on a 4×3×2 mesh, with 262 valence electrons.

```
       N       E                     dE             d eps       ncg     rms          rms(c)
DAV:   1    -0.307229641642E+03   -0.30723E+03   -0.60876E+00  6820   0.181E+01    0.432E+00
DAV:   2    -0.307132041793E+03    0.97600E-01   -0.84880E-01  7150   0.661E+00    0.315E+00
DAV:   3    -0.307120588493E+03    0.11453E-01   -0.91171E-02  7070   0.164E+00    0.145E+00
DAV:   4    -0.307117758424E+03    0.28301E-02   -0.16292E-02  7180   0.102E+00    0.516E-01
DAV:   5    -0.307115138050E+03    0.26204E-02   -0.36959E-03  7450   0.522E-01    0.150E-01
DAV:   6    -0.307114655591E+03    0.48246E-03   -0.24150E-03  7470   0.311E-01    0.113E-01
DAV:   7    -0.307114269852E+03    0.38574E-03   -0.57451E-04  7490   0.247E-01    0.411E-02
DAV:   8    -0.307114251842E+03    0.18010E-04   -0.61073E-04  7230   0.144E-01    0.375E-02
DAV:   9    -0.307114199804E+03    0.52038E-04   -0.33778E-05  4910   0.878E-02    0.278E-02
DAV:  10    -0.307114201050E+03   -0.12456E-05   -0.99750E-05  6330   0.612E-02
   1 F= -.30711420E+03 E0= -.30711420E+03  d E =-.128681E-42
```

Its density was then held while many empty bands were found on other meshes. ε₂ is the sum of the squared dipoles of all the vertical transitions at each energy, integrated by tetrahedra, and ε₁ follows from it by the Kramers–Kronig relation. This treats electrons and holes as independent, so it has no excitons, no local fields and no transitions that need a phonon. These are the optical run's main settings.

```
ENCUT = 600
NBANDS = 291
ISMEAR = -5
SIGMA = 0.03
METAGGA = R2SCAN
LUSE_VDW = True
BPARAM = 11.95
CPARAM = 0.0093
ICHARG = 11
LOPTICS = True
OMEGAMAX = 120
NEDOS = 12001
CSHIFT = 1e-06
```

#### Convergence

On the 3×3×1 mesh VASP's real part begins with the static tensor:

```
  frequency dependent      REAL DIELECTRIC FUNCTION (independent particle, no local field effects) density-density
     E(ev)        X           Y           Z          XY          YZ          ZX
    0.000000    2.070167    2.214129    2.160651    0.020834   -0.028486    0.013074
```

On the 4×4×2 mesh VASP's real part begins with the static tensor:

```
  frequency dependent      REAL DIELECTRIC FUNCTION (independent particle, no local field effects) density-density
     E(ev)        X           Y           Z          XY          YZ          ZX
    0.000000    2.044551    2.193988    2.138654    0.019398   -0.029054    0.008485
```

| Mesh | Distinct points | Bands | Complete to (eV) | Least direct gap (eV) | ε₁(0) along x | Along y | Along z | Mean |
| --- | --- | --- | --- | --- | --- | --- | --- | --- |
| 3×3×1 | 5 | 300 | 29.98 | 5.739 | 2.070 | 2.214 | 2.161 | 2.148 |
| 4×4×2 | 20 | 300 | 29.8 | 5.733 | 2.045 | 2.194 | 2.139 | 2.126 |

A run is complete up to its top band's lowest level, measured from the valence top. VASP rounds the number of bands up to suit its processors, so two meshes can have unlike numbers. The finer mesh is the one used from here on. As a check, the static limit was also summed directly from the dipoles at the mesh's points, as ε = 1 + (8π e²/V) Σ w r²/ΔE, where r² is the squared dipole as a mean over x, y and z, with e² = 14.400 eV Å, V = 539.33 Å³ and w each point's weight with its spins. That gives 2.124, against 2.126 from VASP. Up to 27 eV, where both runs are complete, this sum is 2.041 on the coarser mesh and 2.041 on the finer. The table shows how this sum and the oscillator strengths build up with the transitions' energy.

| Up to (eV) | ε₁(0) so far | Electrons' worth of strength |
| --- | --- | --- |
| 6 | 1.018 | 0.25 |
| 7 | 1.084 | 1.29 |
| 8 | 1.185 | 3.52 |
| 9 | 1.276 | 6.05 |
| 10 | 1.350 | 8.66 |
| 11 | 1.425 | 11.86 |
| 12 | 1.516 | 16.63 |
| 13 | 1.587 | 20.93 |
| 14 | 1.641 | 24.78 |
| 16 | 1.708 | 30.62 |
| 18 | 1.781 | 38.91 |
| 20 | 1.858 | 49.78 |
| 22 | 1.934 | 62.84 |
| 24 | 1.986 | 73.74 |
| 26 | 2.024 | 83.01 |
| 28 | 2.060 | 93.24 |
| 30 | 2.098 | 105.49 |
| all | 2.124 | 117.37 |

A complete set of bands would give about the cell's 262 electrons, so 145 are missing, all in transitions above 29.8 eV. One electron's strength at the energy ΔE adds (4π e² ħ²/mV)/ΔE² = 2.56 eV²/ΔE² to the static permittivity. So the permittivity here is too low, by at most 145 × 2.56/29.8² = 0.42, and by less as far as those transitions lie higher.

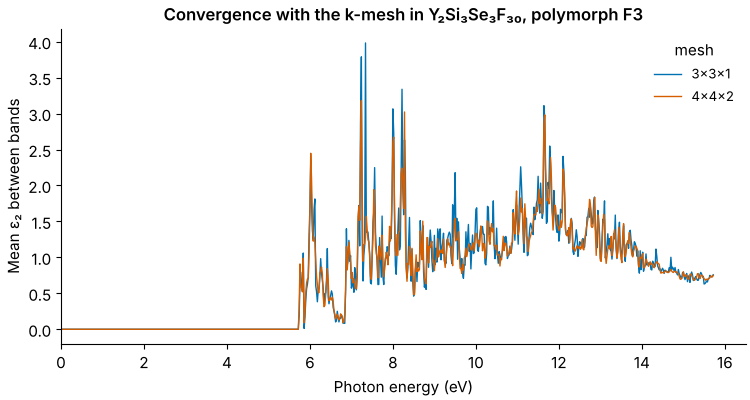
The mean ε₂ of transitions between bands on each k-mesh, as calculated, with no shift and no further smoothing.

#### The gap

The band edges were sought on the finer mesh and in a further run at the held density, at Γ and at the band edges' own points. These are VASP's levels in eV round the gap, where the edges and the least direct gap lie.

```
 k-point     2 :       0.0000    0.0000    0.0000
  band No.  band energies     occupation
    130      -2.2815      2.00000
    131      -2.1716      2.00000
    132       3.5676      0.00000
    133       3.6941      0.00000
 k-point    10 :       0.5000    0.5000    0.0000
  band No.  band energies     occupation
    130      -2.3195      2.00000
    131      -2.2821      2.00000
    132       3.5138      0.00000
    133       3.7845      0.00000
 k-point     1 :       0.5000    0.0000    0.5000
  band No.  band energies     occupation
    130      -2.2800      2.00000
    131      -2.2091      2.00000
    132       3.5240      0.00000
    133       3.6974      0.00000
```

So r²SCAN+rVV10 has the valence top at Γ and the conduction bottom at (0.5, 0.5, 0), and its gap is 3.5138 − (-2.1716) = 5.685 eV. The least direct gap is 5.733 eV, at (0.5, 0, 0.5).

A semilocal functional tends to make gaps too narrow, so the levels were calculated again in the hybrid HSE06. A gap needs fewer k-points than a spectrum does. It was run at 500 eV on a 2×2×1 mesh, with the band edges' own points added at no weight where the mesh lacks them. r²SCAN was run first with the same settings and no rVV10, to give the starting orbitals and a gap to compare with.

```
 k-point     1 :       0.0000    0.0000    0.0000
  band No.  band energies     occupation
    130      -2.2823      2.00000
    131      -2.1726      2.00000
    132       3.5778      0.00000
    133       3.7008      0.00000
 k-point     4 :       0.5000    0.5000    0.0000
  band No.  band energies     occupation
    130      -2.3199      2.00000
    131      -2.2825      2.00000
    132       3.5252      0.00000
    133       3.7904      0.00000
```

Its gap is 3.5252 − (-2.1726) = 5.698 eV, and its least direct gap among these few points 5.750 eV. The hybrid then took these settings and cycles.

```
ENCUT = 500
NBANDS = 144
GGA = PE
LHFCALC = True
HFSCREEN = 0.20787
PRECFOCK = Fast
```

```
       N       E                     dE             d eps       ncg     rms          rms(c)
DAV:   1    -0.254762182061E+03   -0.25476E+03   -0.28575E+00  1812   0.982E+00    0.338E+00
DAV:   2    -0.254790634823E+03   -0.28453E-01   -0.20144E-01  1980   0.209E+00    0.249E+00
DAV:   3    -0.254783070849E+03    0.75640E-02   -0.14513E-02  2172   0.626E-01    0.186E+00
DAV:   4    -0.254779170649E+03    0.39002E-02   -0.45856E-03  1560   0.335E-01    0.138E+00
DAV:   5    -0.254777524545E+03    0.16461E-02   -0.25729E-03  1452   0.225E-01    0.104E+00
DAV:   6    -0.254776777974E+03    0.74657E-03   -0.87984E-04   936   0.180E-01    0.787E-01
DAV:   7    -0.254776445651E+03    0.33232E-03   -0.84852E-04   936   0.159E-01
   1 F= -.25477645E+03 E0= -.25477645E+03  d E =-.927070E-23
```

These are its levels at every point that was run.

```
 k-point     1 :       0.0000    0.0000    0.0000
  band No.  band energies     occupation
    130      -3.1332      2.00000
    131      -2.9425      2.00000
    132       4.0590      0.00000
    133       4.1462      0.00000
 k-point     2 :       0.5000    0.0000    0.0000
  band No.  band energies     occupation
    130      -3.1264      2.00000
    131      -3.0091      2.00000
    132       4.0140      0.00000
    133       4.1423      0.00000
 k-point     3 :       0.0000    0.5000    0.0000
  band No.  band energies     occupation
    130      -3.1481      2.00000
    131      -3.1051      2.00000
    132       4.0366      0.00000
    133       4.1962      0.00000
 k-point     4 :       0.5000    0.5000    0.0000
  band No.  band energies     occupation
    130      -3.1558      2.00000
    131      -3.1091      2.00000
    132       4.0062      0.00000
    133       4.2477      0.00000
 k-point     5 :       0.5000    0.3333    0.0000
  band No.  band energies     occupation
    130      -3.1559      2.00000
    131      -3.0758      2.00000
    132       4.0082      0.00000
    133       4.2367      0.00000
```

The valence top lies at Γ and the conduction bottom at (0.5, 0.5, 0), so the gap is 4.0062 − (-2.9425) = 6.949 eV. Among these points the least direct gap is 7.002 eV, at Γ. At the same settings the hybrid thus changes the gap by +1.251 eV. Those settings, with no rVV10, a lower cutoff and fewer points, take the gap from r²SCAN+rVV10's 5.685 to 5.698 eV, which no error bar here covers. Against the gap of the spectrum's own bands, HSE06's lies 6.9487 − 5.6854 = 1.2633 eV higher. Moving all their empty levels up by that puts their least direct gap at 5.733 + 1.263 = 7.00 eV.

For an error bar both were run again on a 2×1×1 mesh. First r²SCAN, then HSE06:

```
 k-point     1 :       0.0000    0.0000    0.0000
  band No.  band energies     occupation
    130      -2.2842      2.00000
    131      -2.1752      2.00000
    132       3.5714      0.00000
    133       3.6998      0.00000
 k-point     3 :       0.5000    0.3333    0.0000
  band No.  band energies     occupation
    130      -2.3128      2.00000
    131      -2.2681      2.00000
    132       3.5215      0.00000
    133       3.7796      0.00000
```

```
 k-point     1 :       0.0000    0.0000    0.0000
  band No.  band energies     occupation
    130      -3.1446      2.00000
    131      -2.9645      2.00000
    132       4.0575      0.00000
    133       4.1567      0.00000
 k-point     3 :       0.5000    0.3333    0.0000
  band No.  band energies     occupation
    130      -3.1415      2.00000
    131      -3.0629      2.00000
    132       4.0025      0.00000
    133       4.2349      0.00000
```

Here the gaps are 3.5215 − (-2.1752) = 5.697 eV and 4.0025 − (-2.9645) = 6.967 eV, so the hybrid's change is +1.270 eV. HSE06's gaps on the two meshes differ by |6.9487 − 6.9670| = 0.0183 eV.

Heavy atoms' orbitals make up part of the band edges, so r²SCAN was also run with spinors and spin–orbit coupling, self-consistently on a 2×2×1 mesh with the band edges' own points added. Without the coupling it gave edges that are already printed above. These are the edges with it, where each level holds one electron.

```
 k-point     1 :       0.0000    0.0000    0.0000
  band No.  band energies     occupation
    259      -2.2818      1.00000
    260      -2.2818      1.00000
    261      -2.1731      1.00000
    262      -2.1731      1.00000
    263       3.5533      0.00000
    264       3.5533      0.00000
    265       3.6845      0.00000
    266       3.6845      0.00000
 k-point     5 :       0.5000    0.3333    0.0000
  band No.  band energies     occupation
    259      -2.3111      1.00000
    260      -2.3088      1.00000
    261      -2.2698      1.00000
    262      -2.2586      1.00000
    263       3.5024      0.00000
    264       3.5137      0.00000
    265       3.7289      0.00000
    266       3.7597      0.00000
```

The gap goes from 3.5252 − (-2.1726) = 5.698 eV to 3.5024 − (-2.1731) = 5.675 eV, a change of -0.022 eV. Added to HSE06's gap, that gives 6.93 eV. The spectrum below leaves the coupling out.

#### Which transitions are allowed

A transition's oscillator strength along an axis is f = ΔE |r|² / (ħ²/2m), with r the dipole between its two states, read from VASP's file WAVEDER. It is added up over degenerate levels, for one spin. ħ²/2m is 3.810 eV Å². Here and below, physical constants are CODATA's. V1 is the highest filled band and C1 the lowest empty one. Here a transition counts as allowed if f reaches 0.05 along some axis, as forbidden if it stays under 0.001, and as weak in between. These are the lowest at the points of the further run, among those from at most the 11 highest filled bands to at most the 7 lowest empty ones, with r²SCAN+rVV10's own energies.

At (0.5, 0, 0.5):

| ΔE (eV) | From | To | r² along x, y, z (Å²) | f along x | f along y | f along z | Kind |
| --- | --- | --- | --- | --- | --- | --- | --- |
| 5.733 | V1 (F p 82%) | C1 (Se p 53% and F p 33%) | 0.0080, 0.0001, 0.0450 | 0.0121 | 0.0002 | 0.0676 | allowed |
| 5.804 | V2 (F p 81%) | C1 (Se p 53% and F p 33%) | 0.0145, 0.0023, 0.0287 | 0.0221 | 0.0035 | 0.0438 | weak |
| 5.906 | V1 (F p 82%) | C2 (Se p 55% and F p 31%) | 0.0022, 0.1389, 0.0101 | 0.0035 | 0.2154 | 0.0157 | allowed |
| 5.941 | V3 (F p 95%) | C1 (Se p 53% and F p 33%) | 0.0016, 0.0004, 0.0023 | 0.0025 | 0.0006 | 0.0036 | weak |
| 5.977 | V2 (F p 81%) | C2 (Se p 55% and F p 31%) | 0.0029, 0.1477, 0.0161 | 0.0046 | 0.2317 | 0.0253 | allowed |
| 6.005 | V1 (F p 82%) | C3 (Se p 54% and F p 32%) | 0.0170, 0.0573, 0.0923 | 0.0268 | 0.0902 | 0.1455 | allowed |
| 6.021 | V4 (F p 93%) | C1 (Se p 53% and F p 33%) | 0.0004, 0.0006, 0.0048 | 0.0007 | 0.0009 | 0.0075 | weak |
| 6.075 | V2 (F p 81%) | C3 (Se p 54% and F p 32%) | 0.0001, 0.0007, 0.0342 | 0.0001 | 0.0012 | 0.0546 | allowed |
| 6.103 | V5 (F p 97%) | C1 (Se p 53% and F p 33%) | 0.0009, 0.0014, 0.0010 | 0.0014 | 0.0022 | 0.0016 | weak |
| 6.114 | V3 (F p 95%) | C2 (Se p 55% and F p 31%) | 0.0002, 0.0061, 0.0083 | 0.0004 | 0.0097 | 0.0134 | weak |
| 6.173 | V6 (F p 89%) | C1 (Se p 53% and F p 33%) | 0.0188, 0.0008, 0.0006 | 0.0305 | 0.0013 | 0.0009 | weak |
| 6.195 | V4 (F p 93%) | C2 (Se p 55% and F p 31%) | 0.0002, 0.0149, 0.0014 | 0.0004 | 0.0243 | 0.0022 | weak |

At Γ:

| ΔE (eV) | From | To | r² along x, y, z (Å²) | f along x | f along y | f along z | Kind |
| --- | --- | --- | --- | --- | --- | --- | --- |
| 5.739 | V1 (F p 78% and Se s 10%) | C1 (Se p 54% and F p 32%) | 0.0023, 0.0212, 0.0242 | 0.0034 | 0.0319 | 0.0365 | weak |
| 5.849 | V2 (F p 84%) | C1 (Se p 54% and F p 32%) | 0.0137, 0.0046, 0.0615 | 0.0210 | 0.0071 | 0.0944 | allowed |
| 5.866 | V1 (F p 78% and Se s 10%) | C2 (Se p 54% and F p 31%) | 0.0010, 0.1209, 0.0580 | 0.0015 | 0.1862 | 0.0893 | allowed |
| 5.976 | V2 (F p 84%) | C2 (Se p 54% and F p 31%) | 0.0118, 0.0665, 0.0200 | 0.0186 | 0.1042 | 0.0314 | allowed |
| 5.983 | V1 (F p 78% and Se s 10%) | C3 (Se p 54% and F p 32%) | 0.0129, 0.1460, 0.0581 | 0.0203 | 0.2293 | 0.0912 | allowed |
| 5.985 | V3 (F p 96%) | C1 (Se p 54% and F p 32%) | 0.0003, 0.0034, 0.0047 | 0.0005 | 0.0053 | 0.0073 | weak |
| 6.054 | V4 (F p 93%) | C1 (Se p 54% and F p 32%) | 0.0026, 0.0000, 0.0000 | 0.0041 | 0.0000 | 0.0000 | weak |
| 6.092 | V2 (F p 84%) | C3 (Se p 54% and F p 32%) | 0.0002, 0.0000, 0.0614 | 0.0003 | 0.0000 | 0.0982 | allowed |
| 6.111 | V3 (F p 96%) | C2 (Se p 54% and F p 31%) | 0.0002, 0.0169, 0.0038 | 0.0003 | 0.0271 | 0.0061 | weak |
| 6.133 | V5 (F p 95%) | C1 (Se p 54% and F p 32%) | 0.0000, 0.0075, 0.0081 | 0.0000 | 0.0121 | 0.0130 | weak |
| 6.180 | V4 (F p 93%) | C2 (Se p 54% and F p 31%) | 0.0003, 0.0058, 0.0045 | 0.0006 | 0.0094 | 0.0073 | weak |
| 6.208 | V6 (F p 98%) | C1 (Se p 54% and F p 32%) | 0.0002, 0.0001, 0.0060 | 0.0003 | 0.0001 | 0.0097 | weak |

At (0.5, 0.333, 0):

| ΔE (eV) | From | To | r² along x, y, z (Å²) | f along x | f along y | f along z | Kind |
| --- | --- | --- | --- | --- | --- | --- | --- |
| 5.780 | V1 (F p 81%) | C1 (Se p 53% and F p 33%) | 0.0258, 0.0034, 0.0409 | 0.0392 | 0.0052 | 0.0621 | allowed |
| 5.826 | V2 (F p 84%) | C1 (Se p 53% and F p 33%) | 0.0146, 0.0008, 0.0272 | 0.0224 | 0.0012 | 0.0416 | weak |
| 5.941 | V3 (F p 93%) | C1 (Se p 53% and F p 33%) | 0.0047, 0.0031, 0.0013 | 0.0074 | 0.0048 | 0.0021 | weak |
| 6.002 | V4 (F p 95%) | C1 (Se p 53% and F p 33%) | 0.0024, 0.0009, 0.0133 | 0.0037 | 0.0014 | 0.0210 | weak |
| 6.039 | V1 (F p 81%) | C2 (Se p 54% and F p 32%) | 0.0054, 0.0266, 0.0711 | 0.0086 | 0.0422 | 0.1128 | allowed |
| 6.070 | V5 (F p 93%) | C1 (Se p 53% and F p 33%) | 0.0086, 0.0059, 0.0025 | 0.0138 | 0.0093 | 0.0039 | weak |
| 6.085 | V2 (F p 84%) | C2 (Se p 54% and F p 32%) | 0.0029, 0.0313, 0.0612 | 0.0046 | 0.0499 | 0.0977 | allowed |
| 6.092 | V1 (F p 81%) | C3 (Se p 54% and F p 32%) | 0.0115, 0.1038, 0.0136 | 0.0183 | 0.1659 | 0.0218 | allowed |
| 6.134 | V6 (F p 98%) | C1 (Se p 53% and F p 33%) | 0.0009, 0.0013, 0.0023 | 0.0014 | 0.0022 | 0.0036 | weak |
| 6.138 | V2 (F p 84%) | C3 (Se p 54% and F p 32%) | 0.0010, 0.0080, 0.0242 | 0.0017 | 0.0129 | 0.0389 | weak |
| 6.194 | V7 (F p 88%) | C1 (Se p 53% and F p 33%) | 0.0056, 0.0040, 0.0007 | 0.0091 | 0.0065 | 0.0012 | weak |
| 6.200 | V3 (F p 93%) | C2 (Se p 54% and F p 32%) | 0.0002, 0.0164, 0.0237 | 0.0003 | 0.0267 | 0.0386 | weak |

The lowest transition, at (0.5, 0, 0.5), goes from F p 82% to Se p 53% and F p 33%. It is allowed, with f = 0.068 along z.

#### The spectrum

These are rows of VASP's imaginary part, every 0.1 eV and then every 0.5, on the 4×4×2 mesh, from just under the gap, before any shift.

```
  frequency dependent IMAGINARY DIELECTRIC FUNCTION (independent particle, no local field effects) density-density
     E(ev)      X         Y         Z        XY        YZ        ZX
    5.500000    0.000000    0.000000    0.000000    0.000000    0.000000    0.000000
    5.600000    0.000000    0.000000    0.000000    0.000000    0.000000    0.000000
    5.700000    0.000000    0.000000    0.000000    0.000000    0.000000    0.000000
    5.800000    0.619564    0.190457    1.064959    0.127588   -0.130036   -0.789120
    5.900000    0.013995    1.102209    0.412422    0.093198   -0.538562   -0.021942
    6.000000    0.216462    2.338574    1.705220    0.547303    0.960802    0.508111
    6.100000    0.319524    1.504682    2.139040    0.586731    0.999568    0.316048
    6.200000    0.377109    0.657808    0.626783    0.067312    0.238179   -0.011811
    6.300000    0.170883    1.055298    1.225125    0.218601   -0.004755   -0.044688
    6.400000    0.201722    1.165837    0.352207    0.353650   -0.169340   -0.022176
    6.500000    0.324437    0.699946    0.364001    0.361740    0.064423    0.115213
    6.600000    0.176496    0.310728    0.279733   -0.013143   -0.065335    0.033995
    6.700000    0.078777    0.151715    0.225768    0.016318   -0.047362    0.039978
    6.800000    0.020172    0.117817    0.074065    0.016417    0.017063   -0.001486
    6.900000    0.299488    1.681441    0.205808   -0.121869   -0.166288    0.034938
    7.000000    0.233111    1.603654    0.350168   -0.001029   -0.212398    0.140096
    7.100000    0.518072    0.536551    0.636775   -0.081386   -0.032801    0.176018
    7.200000    0.972597    2.486899    0.811093    0.282815   -0.847223    0.065411
    7.300000    1.984948    0.857811    0.661170   -0.125873   -0.303223    0.458952
    7.400000    1.654395    1.151394    0.906602    0.138478   -0.194273    0.561011
    7.500000    1.275426    1.092895    0.818717   -0.171964   -0.291481    0.452577
    7.600000    1.156339    0.982040    1.094883   -0.130789   -0.487489    0.149415
    7.700000    1.297366    1.002650    1.063366    0.126908   -0.319857    0.428730
    7.800000    0.685771    0.856027    0.907734    0.022511   -0.384578    0.111033
    7.900000    0.861226    1.051791    1.087660   -0.078564   -0.485599    0.097996
    8.000000    2.100255    1.213400    3.968375    0.357393   -1.006080   -0.820125
    8.100000    0.436804    0.245939    3.603492    0.003886   -0.248089    0.165087
    8.200000    0.817727    3.810817    1.638936    0.487864   -0.152963   -0.417278
    8.300000    1.047904    1.470805    1.493274    0.102809   -0.323981   -0.236411
    8.400000    0.644105    1.362465    1.183407    0.143647   -0.072156    0.167773
    8.500000    0.335643    0.515309    0.572906    0.065970    0.009885   -0.068155
    8.600000    0.733798    0.866753    0.884701    0.099101   -0.051151   -0.269182
    8.700000    0.356379    0.767330    0.571238    0.128107   -0.024924   -0.068652
    8.800000    0.398540    0.496281    0.813361    0.061941   -0.032828   -0.207487
    8.900000    0.872210    1.024169    1.568120    0.108299    0.106000   -0.517183
    9.000000    0.621224    0.633290    1.084958    0.100566   -0.093448   -0.086307
    9.100000    0.620290    1.060245    1.144829    0.069008   -0.201628    0.153665
    9.200000    0.579983    1.296483    0.990182    0.219560    0.064054    0.094341
    9.300000    0.679486    1.515980    1.047483    0.332422    0.213768    0.103808
    9.400000    0.759106    1.583294    1.071923    0.552591   -0.090418    0.033627
    9.500000    1.304695    1.558712    1.736264    0.171171    0.056043    0.632123
    9.600000    0.606975    1.070246    0.965362    0.161785    0.157313    0.139058
    9.700000    0.437831    0.597000    1.079992    0.106254   -0.118233   -0.005321
    9.800000    0.780592    0.836677    1.710034   -0.016158   -0.072108   -0.219519
    9.900000    0.770310    0.960447    1.535791    0.045483    0.057557   -0.314918
   10.000000    0.978463    1.425837    1.713323   -0.055963    0.081410   -0.124512
   10.100000    1.005726    1.462004    1.196390   -0.106251    0.169686    0.037195
   10.200000    0.995332    1.248488    1.368580   -0.083271    0.014769    0.044671
   10.300000    1.529229    1.334290    1.667889    0.068008    0.098801   -0.113481
   10.400000    0.752666    1.314115    1.858167    0.233901    0.025427   -0.188059
   10.500000    0.796926    1.425677    1.376851    0.315414   -0.096563    0.036046
   10.600000    0.830720    1.076192    1.200383    0.204906   -0.127747    0.022689
   10.700000    1.098338    1.152246    1.468333    0.111085   -0.054532    0.269592
   10.800000    0.912546    1.118308    1.157817    0.009769   -0.091763    0.052620
   10.900000    2.017746    1.432793    1.759387   -0.159753   -0.118286   -0.297768
   11.000000    1.251384    1.626925    1.413152   -0.041048   -0.097331   -0.076707
   11.100000    1.542744    1.395751    1.700828   -0.251372   -0.217378    0.714500
   11.200000    1.639974    1.426915    1.275990    0.024032   -0.186487    0.465274
   11.300000    1.180215    1.680685    0.888115   -0.368718    0.103412    0.012288
   11.400000    1.809026    2.141694    0.918334   -0.592565   -0.091110    0.008022
   11.500000    1.976345    1.895255    1.324940   -0.855964    0.283939   -0.317087
   11.600000    2.071858    1.573238    1.190551   -0.702072   -0.050172    0.170837
   11.700000    2.706172    1.610851    1.392802   -0.933813   -0.247741    0.285113
   11.800000    3.649325    1.771339    2.036513   -1.084766   -0.287189    0.796954
   11.900000    2.094594    1.572715    1.518418   -0.759880    0.031361   -0.252139
   12.000000    1.357155    1.356211    1.364676   -0.282190   -0.081213   -0.120317
   12.100000    3.842285    1.960609    1.911439   -1.603742    0.635609   -1.085351
   12.200000    1.687449    1.201363    1.050310   -0.363372    0.045869   -0.306810
   12.300000    2.133747    1.223704    1.118567   -0.359751   -0.198514    0.052370
   12.400000    1.059223    1.161879    1.039463    0.123592   -0.045315   -0.142545
   12.500000    1.099505    1.357520    1.025591    0.200087    0.060880   -0.016791
   12.600000    1.059471    1.102459    1.078632    0.122499    0.013097    0.020739
   12.700000    2.032988    1.381876    1.212231    0.031848    0.081808    0.219609
   12.800000    1.877510    1.011181    1.449624   -0.013684   -0.031597    0.018419
   12.900000    1.177626    0.891051    0.980490    0.164213    0.060283   -0.008770
   13.000000    1.099535    0.935518    0.819232    0.057422    0.083672    0.012007
   13.100000    2.538940    1.349597    0.909227   -0.650822   -0.163039    0.287157
   13.200000    1.174733    1.164847    1.141001   -0.040102    0.237827   -0.227442
   13.300000    1.066275    0.967499    1.355580   -0.135878    0.249097   -0.458947
   13.400000    1.020543    0.885287    1.044609    0.015308   -0.011601   -0.153722
   13.500000    1.158977    0.993808    0.874268    0.284149    0.044313   -0.043735
   13.600000    1.043467    0.917539    1.011230    0.087692    0.009964   -0.183888
   13.700000    1.213976    1.295890    1.623402    0.213848    0.258929    0.070427
   13.800000    1.001412    1.431485    0.921133    0.187082   -0.066204   -0.008588
   13.900000    1.243858    1.127053    0.945494    0.171907    0.105757    0.098816
   14.000000    1.022093    1.043034    0.979625    0.194844    0.138264    0.090504
   14.100000    1.069109    0.917925    0.977291    0.076025   -0.063140    0.131950
   14.200000    0.991258    0.997235    0.840870    0.149665    0.001497   -0.004933
   14.300000    0.933140    0.848842    0.782566    0.150293    0.004016    0.028351
   14.400000    0.953553    0.929221    0.862317    0.182916    0.143592    0.075453
   14.500000    0.788439    0.840082    0.733317    0.060371    0.053523    0.011118
   14.600000    0.816869    0.873378    0.697776    0.009545    0.069371   -0.004924
   14.700000    0.876114    0.919521    0.712865    0.020910    0.058966    0.025586
   14.800000    0.820840    0.904900    0.683626   -0.007982    0.026993    0.038470
   14.900000    0.791353    0.744657    0.672814    0.010575    0.024496    0.041275
   15.000000    0.831246    0.956227    0.622146   -0.051596   -0.002707    0.055097
   15.100000    0.710490    0.758117    0.668561    0.004961    0.009748    0.079939
   15.200000    0.801637    0.756333    0.675610    0.108274    0.071690    0.093662
   15.300000    0.754709    0.682538    0.692140   -0.005163    0.014544    0.029736
   15.400000    0.747806    0.667512    0.678044    0.073385    0.061617    0.086093
   15.500000    0.753444    0.642809    0.695529   -0.001889    0.022419    0.039650
   15.600000    0.735751    0.671714    0.676962   -0.037818   -0.007037    0.010235
   15.700000    0.730196    0.671261    0.764542   -0.026269    0.001120    0.029585
   16.000000    0.791871    0.705426    0.839852   -0.024451   -0.070278   -0.009495
   16.500000    0.868262    0.801208    0.805645    0.007155    0.018105   -0.028405
   17.000000    1.001588    0.986652    0.939147    0.022142    0.011963   -0.016918
   17.500000    1.120313    1.154016    1.237329    0.030448    0.141231    0.057338
   18.000000    0.972679    0.920348    1.023371   -0.006147   -0.012715   -0.026472
   18.500000    1.099561    1.104343    1.197200   -0.055480   -0.015478    0.050874
   19.000000    1.055928    1.134571    1.084990   -0.001021    0.011067    0.005392
   19.500000    1.348075    1.085444    1.204637   -0.015820    0.029081   -0.070227
   20.000000    1.283421    1.169972    1.247288   -0.003222   -0.007519    0.000198
   20.500000    1.304550    1.285985    1.236493   -0.028060   -0.021422    0.009355
   21.000000    1.229354    1.328041    1.354436   -0.025831   -0.000619    0.051163
   21.500000    1.119118    1.215332    1.193313   -0.049213    0.048075   -0.027787
   22.000000    1.103550    1.155871    1.118174   -0.001950    0.045790    0.011485
   22.500000    1.051547    1.045646    1.035995    0.011666    0.051268    0.030729
   23.000000    0.943884    0.868815    0.885987    0.039315   -0.001181    0.014852
   23.500000    0.923266    0.887777    0.861462    0.023838    0.012999    0.017516
```

Every transition under 30 eV was moved up by the 1.263 eV that brings the gap to HSE06's, with its dipole kept, and ε₁ was found again. That takes the mean static permittivity from 2.13 to 2.02, with principal values from 1.95 to 2.09.

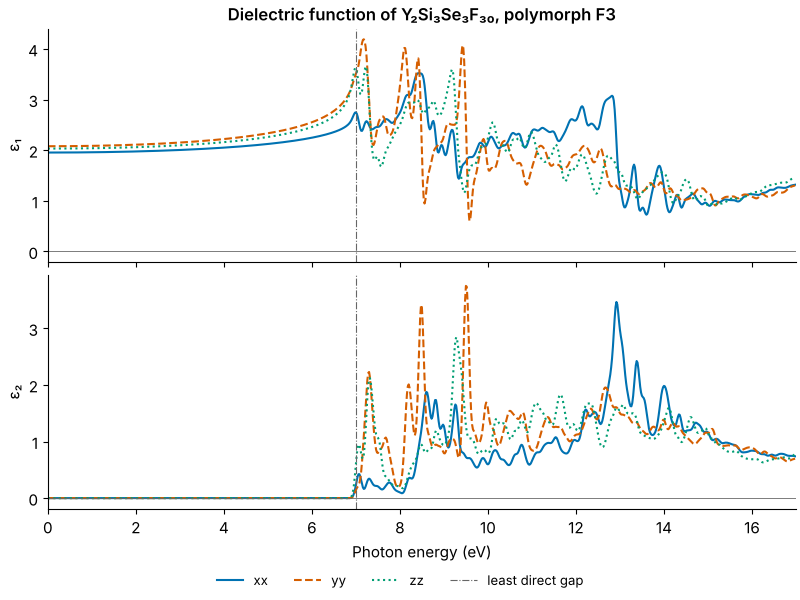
The real (top) and imaginary (bottom) diagonal parts of the dielectric tensor from independent transitions in r²SCAN+rVV10, moved up by 1.26 eV to HSE06's gap, smoothed by 0.05 eV.

The table gives the tensor that results, in the axes above, each value as a mean over 0.02 eV. The complex index is n + ik = √ε, the absorption coefficient is α = 4πk/λ, and the reflectance face on is |(√ε − 1)/(√ε + 1)|². In the table n, k and α are those of the mean of the tensor's diagonal, and R is the mean over its three principal polarisations.

| Energy (eV) | ε₁ xx | ε₁ yy | ε₁ zz | ε₁ xy | ε₁ xz | ε₁ yz | ε₂ xx | ε₂ yy | ε₂ zz | ε₂ xy | ε₂ xz | ε₂ yz | n | k | α (1/µm) | R (%) |
| --- | --- | --- | --- | --- | --- | --- | --- | --- | --- | --- | --- | --- | --- | --- | --- | --- |
| 0.0 | 1.95 | 2.08 | 2.03 | 0.02 | 0.01 | -0.02 | 0.00 | 0.00 | 0.00 | 0.00 | 0.00 | 0.00 | 1.422 | 0.000 | 0.00 | 3.0 |
| 0.5 | 1.95 | 2.08 | 2.03 | 0.02 | 0.01 | -0.03 | 0.00 | 0.00 | 0.00 | 0.00 | 0.00 | 0.00 | 1.422 | 0.000 | 0.00 | 3.0 |
| 1.0 | 1.96 | 2.09 | 2.04 | 0.02 | 0.01 | -0.03 | 0.00 | 0.00 | 0.00 | 0.00 | 0.00 | 0.00 | 1.424 | 0.000 | 0.00 | 3.1 |
| 1.5 | 1.97 | 2.09 | 2.05 | 0.02 | 0.01 | -0.03 | 0.00 | 0.00 | 0.00 | 0.00 | 0.00 | 0.00 | 1.427 | 0.000 | 0.00 | 3.1 |
| 2.0 | 1.97 | 2.11 | 2.06 | 0.02 | 0.01 | -0.03 | 0.00 | 0.00 | 0.00 | 0.00 | 0.00 | 0.00 | 1.431 | 0.000 | 0.00 | 3.1 |
| 2.5 | 1.99 | 2.13 | 2.08 | 0.02 | 0.01 | -0.03 | 0.00 | 0.00 | 0.00 | 0.00 | 0.00 | 0.00 | 1.436 | 0.000 | 0.00 | 3.2 |
| 3.0 | 2.00 | 2.15 | 2.10 | 0.02 | 0.01 | -0.03 | 0.00 | 0.00 | 0.00 | 0.00 | 0.00 | 0.00 | 1.443 | 0.000 | 0.00 | 3.3 |
| 3.5 | 2.02 | 2.18 | 2.12 | 0.02 | 0.01 | -0.03 | 0.00 | 0.00 | 0.00 | 0.00 | 0.00 | 0.00 | 1.452 | 0.000 | 0.00 | 3.4 |
| 4.0 | 2.05 | 2.22 | 2.16 | 0.02 | 0.01 | -0.03 | 0.00 | 0.00 | 0.00 | 0.00 | 0.00 | 0.00 | 1.464 | 0.000 | 0.00 | 3.5 |
| 4.5 | 2.08 | 2.27 | 2.20 | 0.03 | 0.01 | -0.03 | 0.00 | 0.00 | 0.00 | 0.00 | 0.00 | 0.00 | 1.478 | 0.000 | 0.00 | 3.7 |
| 5.0 | 2.12 | 2.33 | 2.26 | 0.03 | 0.01 | -0.03 | 0.00 | 0.00 | 0.00 | 0.00 | 0.00 | 0.00 | 1.496 | 0.000 | 0.00 | 4.0 |
| 5.5 | 2.17 | 2.42 | 2.34 | 0.04 | 0.01 | -0.03 | 0.00 | 0.00 | 0.00 | 0.00 | 0.00 | 0.00 | 1.521 | 0.000 | 0.00 | 4.3 |
| 6.0 | 2.25 | 2.55 | 2.46 | 0.05 | 0.01 | -0.03 | 0.00 | 0.00 | 0.00 | 0.00 | 0.00 | 0.00 | 1.555 | 0.000 | 0.00 | 4.7 |
| 6.1 | 2.26 | 2.58 | 2.49 | 0.06 | 0.01 | -0.03 | 0.00 | 0.00 | 0.00 | 0.00 | 0.00 | 0.00 | 1.564 | 0.000 | 0.00 | 4.8 |
| 6.2 | 2.28 | 2.62 | 2.52 | 0.06 | 0.01 | -0.03 | 0.00 | 0.00 | 0.00 | 0.00 | 0.00 | 0.00 | 1.574 | 0.000 | 0.00 | 5.0 |
| 6.3 | 2.30 | 2.67 | 2.56 | 0.07 | 0.01 | -0.03 | 0.00 | 0.00 | 0.00 | 0.00 | 0.00 | 0.00 | 1.585 | 0.000 | 0.00 | 5.1 |
| 6.4 | 2.33 | 2.72 | 2.61 | 0.07 | 0.01 | -0.03 | 0.00 | 0.00 | 0.00 | 0.00 | 0.00 | 0.00 | 1.597 | 0.000 | 0.00 | 5.3 |
| 6.5 | 2.36 | 2.77 | 2.67 | 0.08 | 0.00 | -0.02 | 0.00 | 0.00 | 0.00 | 0.00 | 0.00 | 0.00 | 1.612 | 0.000 | 0.00 | 5.5 |
| 6.6 | 2.39 | 2.84 | 2.74 | 0.09 | 0.00 | -0.02 | 0.00 | 0.00 | 0.00 | 0.00 | 0.00 | 0.00 | 1.630 | 0.000 | 0.00 | 5.7 |
| 6.7 | 2.43 | 2.93 | 2.83 | 0.11 | -0.01 | -0.01 | 0.00 | 0.00 | 0.00 | 0.00 | 0.00 | 0.00 | 1.652 | 0.000 | 0.00 | 6.0 |
| 6.8 | 2.48 | 3.04 | 2.97 | 0.12 | -0.03 | 0.01 | 0.00 | 0.00 | 0.00 | 0.00 | 0.00 | 0.00 | 1.683 | 0.000 | 0.00 | 6.5 |
| 6.9 | 2.57 | 3.21 | 3.21 | 0.15 | -0.09 | 0.03 | 0.00 | 0.00 | 0.00 | 0.00 | 0.00 | 0.00 | 1.731 | 0.000 | 0.00 | 7.2 |
| 7.0 | 2.95 | 3.66 | 4.27 | 0.20 | -0.58 | 0.13 | 0.11 | 0.12 | 0.47 | -0.03 | -0.22 | 0.10 | 1.905 | 0.061 | 4.35 | 9.7 |
| 7.1 | 2.24 | 3.79 | 2.79 | 0.22 | 0.60 | 0.05 | 0.87 | 0.11 | 1.75 | -0.05 | -1.15 | 0.19 | 1.734 | 0.263 | 18.91 | 10.2 |
| 7.2 | 2.60 | 4.01 | 3.68 | 0.43 | 0.53 | 0.70 | 0.10 | 1.35 | 0.61 | 0.15 | -0.03 | -0.55 | 1.861 | 0.185 | 13.51 | 9.6 |
| 7.3 | 2.35 | 2.56 | 2.51 | 0.13 | 0.38 | 0.29 | 0.46 | 3.13 | 2.82 | 0.95 | 0.78 | 2.13 | 1.694 | 0.631 | 46.70 | 11.5 |
| 7.4 | 2.38 | 1.89 | 1.57 | -0.36 | -0.11 | -0.89 | 0.18 | 1.32 | 1.55 | 0.33 | 0.26 | 0.68 | 1.440 | 0.353 | 26.48 | 8.6 |
| 7.5 | 2.45 | 2.61 | 2.35 | 0.00 | -0.17 | -0.82 | 0.22 | 0.67 | 1.31 | 0.17 | -0.08 | 0.30 | 1.589 | 0.231 | 17.60 | 6.8 |
| 7.6 | 2.54 | 2.51 | 1.57 | 0.04 | 0.06 | -0.54 | 0.09 | 0.63 | 0.29 | 0.12 | 0.01 | -0.01 | 1.491 | 0.114 | 8.77 | 4.3 |
| 7.7 | 2.62 | 1.99 | 2.00 | -0.14 | 0.17 | -0.17 | 0.25 | 1.44 | 0.46 | 0.35 | 0.05 | -0.25 | 1.503 | 0.237 | 18.53 | 5.6 |
| 7.8 | 2.51 | 2.35 | 2.21 | -0.31 | 0.05 | -0.41 | 0.32 | 0.78 | 0.23 | 0.42 | 0.12 | 0.06 | 1.542 | 0.143 | 11.31 | 5.2 |
| 7.9 | 2.62 | 2.64 | 2.42 | -0.23 | 0.06 | -0.35 | 0.11 | 0.20 | 0.19 | 0.01 | 0.05 | 0.03 | 1.601 | 0.052 | 4.17 | 5.4 |
| 8.0 | 2.75 | 3.22 | 2.53 | -0.16 | 0.09 | -0.42 | 0.14 | 0.22 | 0.25 | 0.02 | 0.08 | 0.00 | 1.684 | 0.060 | 4.90 | 6.5 |
| 8.1 | 3.00 | 4.51 | 2.78 | -0.17 | 0.15 | -0.51 | 0.05 | 0.40 | 0.13 | 0.06 | 0.02 | 0.06 | 1.853 | 0.052 | 4.29 | 8.8 |
| 8.2 | 3.09 | 3.12 | 2.98 | -0.21 | 0.24 | -0.66 | 0.51 | 2.47 | 0.56 | -0.46 | 0.19 | -0.43 | 1.782 | 0.331 | 27.51 | 9.5 |
| 8.3 | 3.26 | 2.46 | 2.95 | 0.07 | 0.08 | -0.42 | 0.22 | 1.10 | 0.68 | 0.04 | 0.06 | -0.12 | 1.712 | 0.195 | 16.42 | 7.6 |
| 8.4 | 3.64 | 4.53 | 3.18 | 0.33 | 0.01 | -1.23 | 0.76 | 0.87 | 0.60 | -0.02 | 0.20 | -0.28 | 1.955 | 0.190 | 16.21 | 10.5 |
| 8.5 | 3.49 | 1.46 | 2.73 | -0.35 | 0.39 | 0.01 | 1.21 | 6.66 | 1.34 | 0.34 | 0.07 | -2.52 | 1.811 | 0.848 | 73.06 | 16.8 |
| 8.6 | 2.93 | 1.75 | 2.94 | 0.01 | 0.28 | 0.21 | 2.12 | 0.94 | 0.74 | -0.06 | 0.68 | -0.24 | 1.640 | 0.386 | 33.65 | 8.2 |
| 8.7 | 2.14 | 1.45 | 2.73 | -0.30 | -0.18 | -0.01 | 1.22 | 1.10 | 0.82 | 0.02 | 0.49 | -0.25 | 1.494 | 0.350 | 30.83 | 6.6 |
| 8.8 | 2.86 | 2.06 | 3.17 | -0.27 | 0.00 | -0.29 | 2.70 | 1.19 | 1.60 | -0.86 | 1.35 | -0.82 | 1.725 | 0.530 | 47.31 | 10.8 |
| 8.9 | 2.03 | 2.25 | 2.70 | 0.32 | -0.57 | 0.18 | 0.75 | 0.70 | 0.83 | -0.13 | 0.03 | -0.40 | 1.545 | 0.247 | 22.25 | 5.9 |
| 9.0 | 1.88 | 2.22 | 2.85 | 0.11 | -0.44 | -0.03 | 2.26 | 0.63 | 0.90 | 0.30 | -0.40 | -0.38 | 1.575 | 0.401 | 36.55 | 7.7 |
| 9.1 | 2.20 | 2.58 | 3.17 | 0.15 | -0.47 | 0.00 | 0.83 | 1.14 | 1.18 | 0.06 | 0.06 | -0.48 | 1.659 | 0.317 | 29.24 | 7.5 |
| 9.2 | 2.39 | 2.49 | 3.71 | 0.30 | -0.73 | 0.01 | 1.19 | 0.93 | 1.67 | 0.15 | -0.22 | -0.63 | 1.731 | 0.364 | 33.94 | 8.8 |
| 9.3 | 0.72 | 2.38 | 1.20 | -0.06 | 0.54 | 0.70 | 1.94 | 0.77 | 2.78 | 0.30 | -0.91 | -0.45 | 1.370 | 0.667 | 62.86 | 12.1 |
| 9.4 | 1.96 | 4.02 | 1.46 | 0.32 | -0.42 | 0.18 | 0.93 | 0.50 | 2.48 | 0.24 | -0.35 | -0.47 | 1.625 | 0.400 | 38.10 | 9.7 |
| 9.5 | 1.67 | 2.63 | 1.04 | -0.02 | -0.05 | 0.11 | 0.57 | 4.77 | 0.91 | 0.41 | -0.02 | 0.08 | 1.504 | 0.693 | 66.75 | 10.0 |
| 9.6 | 1.86 | 0.54 | 1.64 | -0.09 | 0.15 | 0.44 | 0.55 | 0.71 | 0.83 | 0.21 | -0.18 | -0.18 | 1.197 | 0.292 | 28.39 | 4.9 |
| 9.7 | 1.98 | 1.51 | 1.65 | -0.13 | -0.16 | 0.36 | 0.41 | 1.25 | 0.71 | 0.01 | -0.05 | -0.09 | 1.341 | 0.295 | 28.96 | 4.2 |
| 9.8 | 2.29 | 2.27 | 2.08 | 0.10 | -0.12 | 0.35 | 0.57 | 1.03 | 0.74 | 0.30 | -0.06 | 0.09 | 1.510 | 0.257 | 25.56 | 5.2 |
| 9.9 | 2.13 | 2.69 | 2.17 | -0.17 | 0.02 | 0.14 | 0.59 | 1.17 | 0.72 | -0.02 | -0.09 | -0.01 | 1.550 | 0.268 | 26.87 | 5.7 |
| 10.0 | 2.16 | 0.72 | 2.23 | -0.27 | -0.14 | 0.20 | 0.54 | 1.81 | 0.75 | 0.22 | -0.04 | -0.10 | 1.359 | 0.379 | 38.46 | 7.4 |
| 10.1 | 2.23 | 1.45 | 2.68 | 0.01 | -0.19 | 0.34 | 1.07 | 1.71 | 1.04 | 0.02 | -0.29 | -0.13 | 1.515 | 0.420 | 43.03 | 7.6 |
| 10.2 | 2.08 | 1.65 | 2.10 | -0.09 | 0.34 | 0.20 | 0.95 | 1.06 | 1.64 | -0.01 | -0.56 | 0.13 | 1.455 | 0.418 | 43.22 | 6.7 |
| 10.3 | 2.15 | 2.15 | 2.22 | -0.06 | 0.41 | 0.18 | 0.56 | 1.02 | 1.28 | 0.06 | 0.07 | -0.05 | 1.508 | 0.317 | 33.07 | 5.7 |
| 10.4 | 2.04 | 2.23 | 2.02 | 0.03 | 0.06 | 0.33 | 0.65 | 1.25 | 1.38 | 0.11 | 0.17 | 0.03 | 1.493 | 0.366 | 38.60 | 6.1 |
| 10.5 | 2.22 | 1.74 | 1.84 | 0.01 | 0.07 | 0.14 | 0.56 | 1.57 | 0.92 | 0.24 | 0.04 | 0.19 | 1.435 | 0.354 | 37.63 | 5.6 |
| 10.6 | 2.35 | 1.77 | 2.13 | -0.12 | 0.07 | -0.06 | 0.80 | 1.37 | 1.39 | 0.38 | -0.05 | 0.20 | 1.497 | 0.396 | 42.59 | 6.8 |
| 10.7 | 2.43 | 1.71 | 2.37 | -0.37 | 0.28 | 0.13 | 0.56 | 1.14 | 1.01 | 0.22 | 0.11 | -0.05 | 1.503 | 0.300 | 32.56 | 5.9 |
| 10.8 | 2.01 | 1.66 | 1.99 | -0.22 | -0.17 | 0.12 | 0.93 | 1.58 | 1.23 | 0.28 | 0.22 | -0.07 | 1.441 | 0.433 | 47.36 | 6.7 |
| 10.9 | 2.09 | 1.25 | 2.17 | -0.35 | -0.21 | -0.19 | 0.60 | 0.94 | 0.99 | 0.02 | 0.29 | 0.06 | 1.388 | 0.305 | 33.65 | 5.0 |
| 11.0 | 2.50 | 1.66 | 2.40 | -0.40 | -0.37 | 0.13 | 0.68 | 0.79 | 1.58 | 0.02 | -0.07 | -0.09 | 1.517 | 0.336 | 37.44 | 6.1 |
| 11.1 | 2.44 | 1.97 | 1.96 | -0.31 | -0.19 | 0.14 | 0.90 | 0.84 | 1.80 | -0.04 | -0.20 | -0.13 | 1.509 | 0.391 | 43.99 | 6.7 |
| 11.2 | 2.44 | 2.11 | 1.77 | -0.30 | 0.06 | 0.11 | 0.77 | 1.12 | 1.69 | 0.06 | -0.44 | 0.01 | 1.504 | 0.397 | 45.03 | 7.0 |
| 11.3 | 2.38 | 2.10 | 1.51 | -0.35 | 0.27 | 0.07 | 0.93 | 1.32 | 1.40 | -0.21 | 0.00 | -0.07 | 1.473 | 0.414 | 47.40 | 6.6 |
| 11.4 | 2.25 | 1.64 | 1.73 | -0.12 | -0.06 | 0.00 | 1.02 | 1.55 | 1.52 | -0.07 | 0.16 | 0.11 | 1.448 | 0.471 | 54.46 | 7.1 |
| 11.5 | 2.45 | 1.86 | 2.15 | 0.03 | -0.05 | 0.00 | 1.01 | 1.08 | 1.07 | 0.06 | -0.11 | -0.01 | 1.508 | 0.349 | 40.63 | 6.0 |
| 11.6 | 2.10 | 1.81 | 2.05 | -0.10 | 0.02 | 0.02 | 0.88 | 0.97 | 1.71 | 0.08 | -0.26 | 0.17 | 1.467 | 0.405 | 47.66 | 6.3 |
| 11.7 | 2.29 | 1.41 | 1.41 | -0.28 | 0.19 | -0.19 | 0.79 | 1.06 | 1.76 | 0.20 | -0.18 | -0.11 | 1.376 | 0.437 | 51.81 | 6.7 |
| 11.8 | 2.45 | 1.59 | 1.48 | -0.37 | 0.21 | 0.00 | 0.76 | 1.11 | 1.24 | 0.19 | 0.00 | -0.08 | 1.406 | 0.370 | 44.27 | 5.9 |
| 11.9 | 2.71 | 1.97 | 1.84 | -0.37 | 0.26 | -0.01 | 1.03 | 1.00 | 1.31 | 0.08 | 0.14 | -0.14 | 1.519 | 0.367 | 44.29 | 6.5 |
| 12.0 | 2.51 | 1.91 | 1.46 | -0.43 | -0.04 | -0.01 | 1.07 | 1.21 | 1.18 | 0.12 | 0.09 | -0.02 | 1.455 | 0.396 | 48.15 | 6.3 |
| 12.1 | 2.80 | 2.02 | 1.91 | -0.52 | 0.02 | -0.05 | 0.98 | 1.02 | 1.21 | -0.01 | 0.02 | -0.15 | 1.537 | 0.348 | 42.66 | 6.5 |
| 12.2 | 2.85 | 2.09 | 1.92 | -0.44 | -0.05 | 0.05 | 1.41 | 1.19 | 1.44 | -0.10 | -0.18 | -0.14 | 1.572 | 0.428 | 52.88 | 7.7 |
| 12.3 | 2.52 | 2.20 | 1.54 | -0.56 | 0.72 | -0.03 | 1.19 | 1.24 | 1.67 | -0.23 | 0.19 | -0.22 | 1.514 | 0.452 | 56.29 | 7.8 |
| 12.4 | 2.36 | 1.62 | 1.02 | -0.41 | -0.02 | 0.27 | 1.47 | 1.40 | 1.54 | -0.23 | 0.63 | -0.24 | 1.395 | 0.527 | 66.30 | 7.5 |
| 12.5 | 2.23 | 1.85 | 1.09 | -0.59 | -0.32 | 0.28 | 1.48 | 1.26 | 1.10 | -0.19 | 0.37 | -0.07 | 1.390 | 0.459 | 58.20 | 6.7 |
| 12.6 | 2.80 | 2.00 | 1.53 | -0.51 | -0.04 | 0.04 | 1.30 | 1.88 | 0.84 | -0.37 | 0.06 | -0.08 | 1.519 | 0.441 | 56.35 | 7.1 |
| 12.7 | 2.96 | 1.51 | 1.93 | -0.64 | -0.05 | 0.25 | 1.80 | 1.87 | 1.11 | -0.60 | 0.05 | -0.10 | 1.549 | 0.514 | 66.21 | 8.6 |
| 12.8 | 3.02 | 1.07 | 1.79 | -0.27 | 0.55 | -0.12 | 2.32 | 1.55 | 1.48 | -0.73 | 0.29 | -0.01 | 1.518 | 0.588 | 76.28 | 9.2 |
| 12.9 | 3.56 | 1.36 | 2.05 | -0.28 | 0.56 | -0.05 | 4.59 | 1.60 | 1.94 | -0.89 | 1.55 | -0.15 | 1.717 | 0.789 | 103.20 | 12.7 |
| 13.0 | 1.47 | 1.10 | 1.58 | 0.15 | -0.38 | 0.19 | 2.65 | 1.33 | 1.44 | -0.64 | 0.45 | -0.22 | 1.353 | 0.669 | 88.09 | 9.7 |
| 13.1 | 0.35 | 1.07 | 1.05 | 0.41 | -0.75 | 0.30 | 2.03 | 1.38 | 1.71 | -0.69 | -0.17 | 0.09 | 1.166 | 0.732 | 97.23 | 12.6 |
| 13.2 | 0.85 | 1.14 | 1.33 | 0.50 | -0.42 | 0.18 | 1.77 | 1.48 | 1.49 | -0.66 | -0.20 | 0.03 | 1.232 | 0.643 | 86.01 | 9.7 |
| 13.3 | 1.75 | 1.16 | 1.26 | 0.13 | -0.52 | 0.36 | 1.62 | 1.28 | 1.59 | -0.44 | -0.05 | 0.05 | 1.311 | 0.572 | 77.08 | 8.4 |
| 13.4 | 0.40 | 1.01 | 0.87 | 0.84 | 0.10 | -0.09 | 3.03 | 1.36 | 1.30 | -0.96 | -0.63 | 0.24 | 1.183 | 0.800 | 108.72 | 12.5 |
| 13.5 | 0.89 | 1.19 | 1.18 | 0.66 | 0.14 | -0.06 | 1.74 | 1.24 | 1.23 | -0.46 | -0.49 | 0.14 | 1.195 | 0.586 | 80.23 | 8.7 |
| 13.6 | 0.37 | 1.23 | 1.25 | 0.85 | -0.06 | 0.19 | 1.38 | 1.04 | 1.06 | -0.11 | -0.18 | -0.01 | 1.106 | 0.524 | 72.19 | 10.1 |
| 13.7 | 1.09 | 1.39 | 1.30 | 0.49 | 0.08 | 0.22 | 1.16 | 1.22 | 1.09 | 0.19 | -0.16 | -0.03 | 1.218 | 0.475 | 65.92 | 5.9 |
| 13.8 | 1.54 | 1.26 | 1.43 | 0.18 | 0.06 | 0.13 | 1.08 | 1.23 | 1.07 | 0.16 | -0.01 | 0.03 | 1.268 | 0.445 | 62.21 | 5.1 |
| 13.9 | 1.89 | 1.36 | 1.53 | 0.18 | 0.13 | 0.19 | 1.61 | 1.11 | 1.16 | 0.07 | 0.03 | 0.04 | 1.351 | 0.480 | 67.58 | 6.2 |
| 14.0 | 1.25 | 1.27 | 1.64 | 0.06 | -0.07 | 0.16 | 2.10 | 1.79 | 1.44 | -0.14 | 0.25 | -0.09 | 1.349 | 0.658 | 93.31 | 9.5 |
| 14.1 | 0.60 | 1.51 | 1.70 | 0.26 | 0.02 | 0.56 | 1.88 | 1.13 | 1.72 | -0.11 | 0.10 | 0.11 | 1.284 | 0.614 | 87.78 | 9.5 |
| 14.2 | 0.98 | 1.30 | 1.04 | 0.13 | -0.19 | 0.08 | 1.38 | 1.71 | 1.58 | 0.20 | -0.03 | 0.56 | 1.227 | 0.634 | 91.22 | 8.4 |
| 14.3 | 1.36 | 1.36 | 1.37 | -0.04 | -0.09 | 0.06 | 1.17 | 1.25 | 1.06 | -0.06 | 0.10 | 0.13 | 1.255 | 0.462 | 66.96 | 5.3 |
| 14.4 | 0.58 | 1.00 | 1.27 | 0.34 | -0.45 | 0.15 | 0.93 | 1.05 | 0.83 | -0.04 | -0.04 | 0.02 | 1.068 | 0.438 | 63.96 | 6.9 |
| 14.5 | 1.12 | 1.05 | 1.44 | 0.26 | -0.41 | 0.02 | 1.23 | 1.09 | 1.15 | 0.07 | -0.30 | 0.14 | 1.199 | 0.482 | 70.86 | 5.8 |
| 14.6 | 1.11 | 1.06 | 1.27 | 0.28 | -0.15 | -0.10 | 1.38 | 1.06 | 1.67 | -0.17 | -0.60 | 0.26 | 1.212 | 0.566 | 83.69 | 7.0 |
| 14.7 | 1.28 | 1.19 | 1.12 | 0.41 | -0.09 | -0.05 | 1.67 | 0.95 | 1.48 | 0.18 | -0.68 | -0.03 | 1.227 | 0.557 | 82.97 | 6.9 |
| 14.8 | 1.25 | 1.33 | 1.39 | 0.24 | -0.12 | -0.02 | 1.43 | 1.06 | 1.30 | 0.30 | -0.57 | -0.08 | 1.255 | 0.503 | 75.45 | 6.0 |
| 14.9 | 0.96 | 1.37 | 1.18 | 0.20 | 0.43 | 0.17 | 1.11 | 1.13 | 1.20 | 0.19 | -0.14 | 0.07 | 1.185 | 0.484 | 73.04 | 6.1 |
| 15.0 | 0.88 | 1.05 | 0.72 | 0.05 | 0.16 | -0.07 | 1.27 | 1.07 | 1.11 | 0.12 | 0.03 | 0.11 | 1.080 | 0.531 | 80.80 | 6.5 |
| 15.1 | 0.99 | 1.07 | 0.98 | 0.06 | 0.15 | 0.04 | 0.96 | 1.33 | 1.16 | 0.09 | -0.09 | 0.13 | 1.130 | 0.509 | 77.92 | 5.8 |
| 15.2 | 0.99 | 0.94 | 1.01 | 0.10 | 0.19 | 0.02 | 0.98 | 0.83 | 0.79 | 0.12 | -0.02 | 0.06 | 1.070 | 0.406 | 62.51 | 3.9 |
| 15.3 | 0.94 | 0.97 | 0.81 | 0.01 | 0.00 | -0.12 | 0.90 | 0.92 | 0.85 | 0.14 | 0.02 | 0.06 | 1.043 | 0.426 | 66.09 | 4.3 |
| 15.4 | 1.00 | 1.06 | 0.94 | 0.05 | 0.02 | 0.03 | 0.97 | 0.96 | 0.83 | 0.11 | 0.02 | -0.04 | 1.086 | 0.423 | 66.02 | 4.1 |
| 15.5 | 1.00 | 1.08 | 1.03 | 0.04 | 0.09 | 0.05 | 0.98 | 0.95 | 0.82 | 0.17 | 0.01 | 0.04 | 1.101 | 0.417 | 65.44 | 4.0 |
| 15.6 | 1.02 | 1.14 | 1.10 | -0.02 | 0.08 | 0.09 | 0.95 | 0.96 | 0.84 | 0.18 | 0.07 | 0.09 | 1.120 | 0.410 | 64.81 | 3.9 |
| 15.7 | 0.94 | 1.00 | 0.97 | -0.14 | 0.00 | -0.04 | 0.87 | 0.85 | 0.78 | 0.11 | 0.04 | 0.09 | 1.060 | 0.392 | 62.44 | 3.7 |
| 15.8 | 1.09 | 1.14 | 1.06 | -0.10 | 0.03 | 0.00 | 0.80 | 0.85 | 0.72 | 0.03 | 0.01 | 0.06 | 1.107 | 0.357 | 57.24 | 3.1 |
| 15.9 | 1.12 | 1.14 | 1.11 | -0.06 | 0.05 | -0.02 | 0.80 | 0.89 | 0.68 | -0.01 | 0.01 | 0.08 | 1.116 | 0.354 | 56.98 | 3.0 |
| 16.0 | 1.12 | 1.07 | 1.15 | -0.05 | 0.05 | -0.04 | 0.85 | 0.87 | 0.68 | 0.02 | 0.03 | 0.06 | 1.114 | 0.358 | 58.06 | 3.1 |
| 16.1 | 1.14 | 1.02 | 1.19 | -0.03 | 0.03 | -0.04 | 0.84 | 0.84 | 0.71 | -0.01 | 0.04 | 0.04 | 1.114 | 0.358 | 58.41 | 3.1 |
| 16.2 | 1.13 | 1.15 | 1.18 | -0.02 | 0.03 | -0.04 | 0.74 | 0.71 | 0.63 | -0.02 | 0.06 | 0.00 | 1.119 | 0.311 | 51.02 | 2.4 |
| 16.3 | 1.15 | 1.09 | 1.28 | 0.03 | 0.04 | 0.00 | 0.78 | 0.80 | 0.63 | 0.01 | 0.07 | 0.01 | 1.132 | 0.325 | 53.72 | 2.7 |
| 16.4 | 1.27 | 1.12 | 1.32 | 0.07 | 0.01 | 0.04 | 0.72 | 0.71 | 0.68 | 0.00 | 0.04 | 0.03 | 1.153 | 0.304 | 50.61 | 2.5 |
| 16.5 | 1.19 | 1.08 | 1.32 | -0.06 | -0.05 | -0.03 | 0.73 | 0.69 | 0.68 | 0.05 | 0.04 | 0.04 | 1.137 | 0.308 | 51.50 | 2.5 |
| 16.6 | 1.29 | 1.21 | 1.35 | 0.03 | 0.02 | 0.02 | 0.80 | 0.77 | 0.72 | 0.07 | 0.06 | 0.08 | 1.179 | 0.324 | 54.55 | 2.8 |
| 16.7 | 1.27 | 1.17 | 1.37 | -0.09 | -0.06 | -0.08 | 0.80 | 0.71 | 0.75 | 0.03 | 0.08 | 0.06 | 1.171 | 0.321 | 54.35 | 2.8 |
| 16.8 | 1.26 | 1.23 | 1.37 | -0.05 | -0.08 | -0.06 | 0.74 | 0.61 | 0.70 | -0.03 | 0.01 | 0.02 | 1.171 | 0.292 | 49.64 | 2.4 |
| 16.9 | 1.31 | 1.29 | 1.46 | -0.01 | -0.03 | -0.03 | 0.75 | 0.68 | 0.71 | -0.03 | 0.02 | 0.00 | 1.200 | 0.298 | 51.08 | 2.6 |
| 17.0 | 1.34 | 1.30 | 1.42 | 0.00 | -0.07 | -0.06 | 0.73 | 0.74 | 0.81 | 0.02 | 0.02 | 0.01 | 1.204 | 0.315 | 54.25 | 2.9 |
| 17.5 | 1.50 | 1.39 | 1.46 | 0.00 | -0.05 | 0.02 | 0.86 | 0.73 | 0.88 | -0.04 | -0.02 | -0.05 | 1.247 | 0.329 | 58.42 | 3.3 |
| 18.0 | 1.41 | 1.51 | 1.49 | -0.04 | -0.06 | 0.01 | 1.03 | 1.00 | 0.82 | 0.01 | -0.05 | 0.03 | 1.269 | 0.374 | 68.31 | 4.0 |
| 18.5 | 1.36 | 1.45 | 1.49 | -0.02 | 0.04 | 0.07 | 1.19 | 0.95 | 1.23 | -0.04 | -0.16 | 0.04 | 1.275 | 0.440 | 82.58 | 5.1 |
| 19.0 | 1.25 | 1.44 | 1.33 | 0.05 | 0.03 | -0.04 | 1.02 | 1.03 | 1.06 | -0.02 | -0.02 | 0.04 | 1.231 | 0.420 | 80.86 | 4.5 |
| 19.5 | 1.38 | 1.31 | 1.29 | -0.02 | 0.10 | 0.00 | 1.05 | 1.09 | 1.13 | -0.05 | 0.02 | 0.00 | 1.235 | 0.443 | 87.48 | 4.9 |
| 20.0 | 1.22 | 1.21 | 1.25 | 0.04 | -0.01 | 0.03 | 1.23 | 1.54 | 1.12 | -0.14 | 0.09 | -0.13 | 1.227 | 0.529 | 107.16 | 6.4 |
| 20.5 | 1.21 | 1.17 | 1.24 | 0.00 | 0.00 | 0.01 | 1.18 | 1.11 | 1.23 | -0.07 | -0.05 | 0.03 | 1.202 | 0.489 | 101.58 | 5.5 |
| 21.0 | 1.11 | 1.21 | 1.19 | 0.04 | -0.03 | -0.02 | 1.20 | 1.15 | 1.26 | 0.00 | -0.05 | 0.01 | 1.195 | 0.503 | 107.13 | 5.8 |
| 21.5 | 1.01 | 1.08 | 1.02 | 0.05 | 0.01 | 0.00 | 1.21 | 1.27 | 1.36 | -0.03 | -0.03 | 0.06 | 1.159 | 0.552 | 120.33 | 6.7 |
| 22.0 | 0.88 | 1.01 | 0.87 | -0.01 | 0.03 | 0.03 | 1.24 | 1.38 | 1.25 | -0.01 | -0.03 | 0.03 | 1.120 | 0.576 | 128.37 | 7.2 |
| 22.5 | 0.79 | 0.74 | 0.77 | 0.02 | -0.03 | 0.03 | 1.23 | 1.42 | 1.22 | -0.04 | 0.05 | 0.00 | 1.066 | 0.605 | 137.99 | 8.0 |
| 23.0 | 0.73 | 0.57 | 0.68 | 0.03 | 0.00 | -0.02 | 1.07 | 1.16 | 1.05 | 0.00 | 0.00 | 0.06 | 0.985 | 0.555 | 129.46 | 7.3 |
| 23.5 | 0.61 | 0.53 | 0.58 | 0.08 | 0.02 | -0.06 | 1.06 | 1.05 | 1.12 | 0.00 | -0.03 | 0.02 | 0.948 | 0.568 | 135.27 | 8.0 |
| 24.0 | 0.56 | 0.55 | 0.57 | 0.03 | -0.03 | -0.04 | 1.00 | 0.88 | 0.99 | 0.04 | 0.00 | 0.00 | 0.914 | 0.522 | 127.09 | 7.1 |
| 24.5 | 0.57 | 0.56 | 0.57 | 0.02 | 0.00 | -0.03 | 0.94 | 0.89 | 0.93 | 0.03 | -0.02 | 0.03 | 0.909 | 0.507 | 125.99 | 6.8 |
| 25.0 | 0.57 | 0.57 | 0.53 | -0.01 | -0.02 | -0.01 | 0.93 | 0.81 | 0.85 | 0.00 | 0.02 | -0.02 | 0.889 | 0.485 | 122.88 | 6.5 |

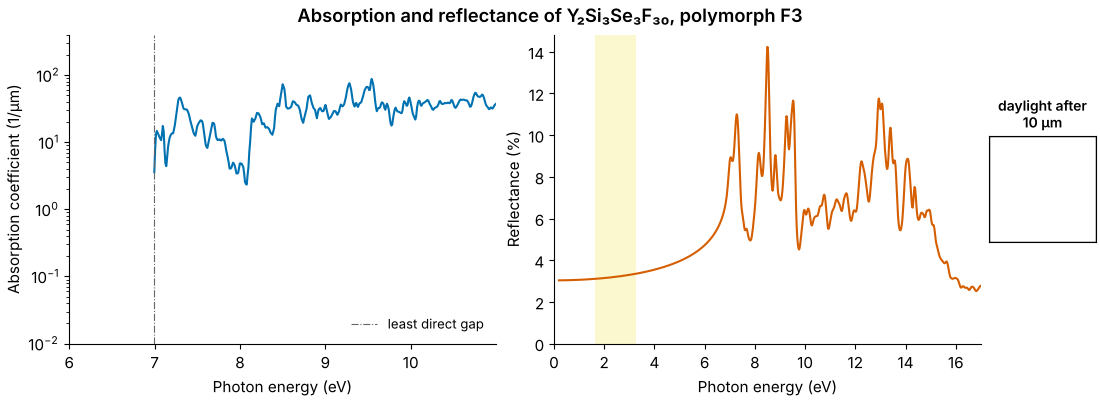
The absorption coefficient of the mean permittivity (left), and the reflectance face on as a mean over polarisations, smoothed by 0.05 eV (middle), moved up by 1.26 eV to HSE06's gap. Yellow marks the visible range. The square is the colour of daylight after 10 µm of the crystal, with no loss to reflection.

Daylight that has passed 10 µm of the crystal has the CIELAB coordinates L* 100, a* 0, b* 0, which is colourless. With no shift it has L* 100, a* 0, b* 0, which is colourless. Daylight and the eye are the CIE's standards, D65 and the observer of 1931.

These are the most prominent peaks of the mean ε₂ between bands below 17 eV, after smoothing by 0.1 eV. The shares are those of the transitions within 0.25 eV of each, by the shells on which they start and end.

| Energy (eV) | ε₂ | Largest shares |
| --- | --- | --- |
| 7.32 | 1.19 | F p → Se p 46% and F p → F p 27% |
| 8.52 | 1.50 | F p → Se p 45% and F p → F p 30% |
| 9.46 | 1.63 | F p → Se p 44% and F p → F p 31% |
| 11.60 | 1.27 | F p → Y d 35%, F p → Se p 23% and F p → F p 22% |
| 12.94 | 2.03 | F p → Y d 43%, F p → F p 17% and F p → Se p 15% |
| 14.04 | 1.49 | F p → Y d 34%, F p → F p 21% and F p → Se p 14% |

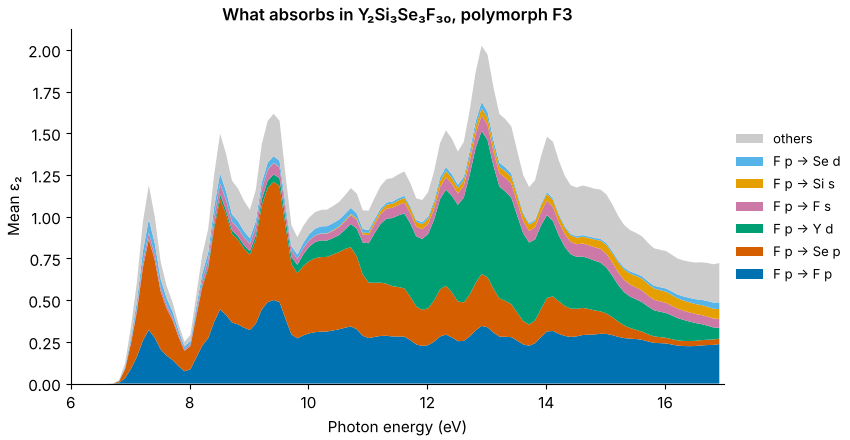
The mean ε₂, moved up by 1.26 eV to HSE06's gap, smoothed by 0.1 eV and split by the shells on which its transitions start and end. The shares are those at the coarser mesh's points, by the states' weights in the atoms' spheres.

#### Energy loss and films

A fast electron loses energy in proportion to −Im(1/ε), which peaks at a plasmon, where ε₁ passes through zero. A peak at which ε₁ stays far from zero comes from transitions between bands, and the main plasmon can lie above the range shown. Local fields, which are left out, move such peaks, and transitions above 30 eV count here only by their static part. The curve is highest near the end of its range, and isn't reliable there, since local fields can damp such a rise strongly and the calculated bands are running out.

A free-standing film of thickness d passes the share |(1 − r²) e^(iδ) / (1 − r² e^(2iδ))|² of the light, with r = (√ε − 1)/(√ε + 1) and δ = 2π √ε d/λ. The table gives it in %, for the mean permittivity.

| Wavelength (nm) | 50 nm | 200 nm | 1000 nm |
| --- | --- | --- | --- |
| 193 | 94.2 | 85.6 | 81.9 |
| 248 | 86.7 | 86.3 | 99.3 |
| 355 | 88.2 | 89.2 | 95.9 |
| 405 | 89.7 | 88.2 | 97.7 |
| 486 | 91.9 | 96.1 | 99.0 |
| 589 | 94.0 | 99.9 | 97.7 |
| 656 | 94.9 | 98.0 | 90.2 |
| 1064 | 97.9 | 88.6 | 91.4 |
| 1550 | 99.0 | 90.2 | 97.0 |
| 2500 | 99.6 | 94.7 | 97.8 |

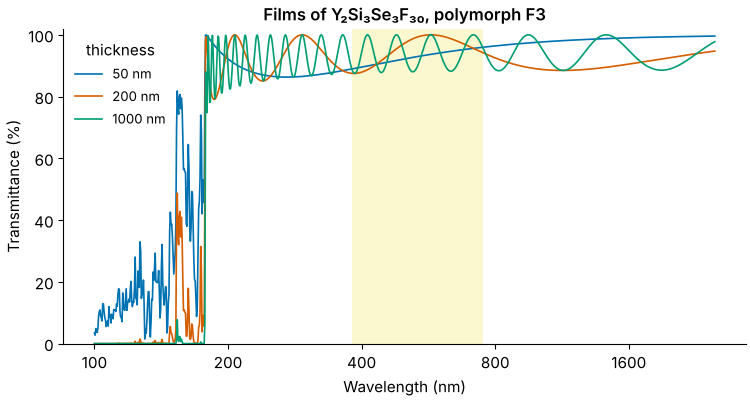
The transmittance of free-standing films of fine grains, with their interference fringes, moved up by 1.26 eV to HSE06's gap. Yellow marks the visible range.

#### Refractive index

Under the gap the principal indices are the roots of the tensor's eigenvalues, and the birefringence is the greatest less the least. The lattice's part, which lowers the index in the infrared, is left out.

| Wavelength (nm) | Least | Middle | Greatest | Mean | Birefringence |
| --- | --- | --- | --- | --- | --- |
| 193 | 1.523 | 1.619 | 1.657 | 1.600 | 0.134 |
| 248 | 1.455 | 1.500 | 1.533 | 1.496 | 0.078 |
| 355 | 1.421 | 1.454 | 1.481 | 1.452 | 0.060 |
| 405 | 1.415 | 1.446 | 1.472 | 1.444 | 0.057 |
| 486 | 1.409 | 1.438 | 1.463 | 1.437 | 0.054 |
| 589 | 1.405 | 1.433 | 1.457 | 1.432 | 0.053 |
| 656 | 1.403 | 1.431 | 1.455 | 1.430 | 0.052 |
| 1064 | 1.399 | 1.425 | 1.449 | 1.425 | 0.050 |
| 1550 | 1.398 | 1.424 | 1.447 | 1.423 | 0.050 |
| 2500 | 1.397 | 1.423 | 1.446 | 1.422 | 0.049 |
| 5000 | 1.397 | 1.422 | 1.446 | 1.422 | 0.049 |

The Abbe number is (n₅₈₉ − 1)/(n₄₈₆ − n₆₅₆) = 0.4317/0.00719 = 60. Infrared phonons and excitons, which are missing, would both lower it.

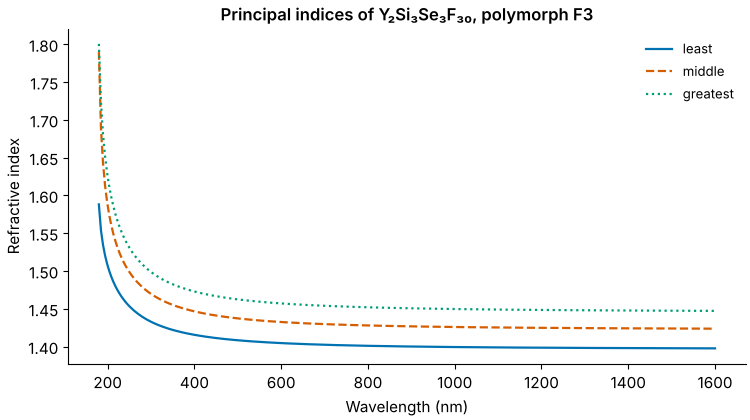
The three principal refractive indices where the crystal doesn't absorb by direct transitions, moved up by 1.26 eV to HSE06's gap. The lattice's part is left out.

Up to 5.25 eV the mean permittivity fits Sellmeier's form n² = 1.4842 + 0.5370 λ²/(λ² − 0.01774), with λ in µm, and misses by 2.3e-04 as a root mean square. From it come the group index, n − λ dn/dλ, and the dispersion of the group velocity, λ³/(2πc²) d²n/dλ². The lattice's part, which turns the dispersion negative in the infrared, is left out.

| Wavelength (nm) | Index | Group index | Dispersion (fs²/mm) |
| --- | --- | --- | --- |
| 248 | 1.496 | 1.701 | 403 |
| 355 | 1.452 | 1.523 | 160 |
| 405 | 1.444 | 1.495 | 125 |
| 486 | 1.437 | 1.470 | 93 |
| 589 | 1.432 | 1.453 | 71 |
| 656 | 1.430 | 1.447 | 62 |
| 1064 | 1.425 | 1.431 | 35 |
| 1550 | 1.423 | 1.426 | 24 |
| 2500 | 1.422 | 1.423 | 14 |

#### Excitons

The gap is indirect, so this is the exciton between the two band edges, and not the one that light makes directly. The band structure's run gave the edges' curvatures along x, y and z, as inverse masses in units of the free electron's: 0.084, 0.283, 0.073 for holes and 0.084, 0.021, 0.005 for electrons. Their means are 0.147 and 0.037, so the reduced mass is μ = 1/(0.147 + 0.037) = 5.455. With the electronic permittivity ε = 2.02, the hydrogen model binds an exciton by 13.606 eV × μ/ε² = 18171 meV, at a radius of 0.529 Å × ε/μ = 0.2 Å. That radius is under 8 Å, the least at which the model is trusted here, so the number only says that the exciton is tightly bound.

#### Error bars

Each value was found again from the coarser mesh's spectrum, and with the gap raised by its own error bar. Its error bar is the root of the sum of the two changes' squares. That covers the sampling of the Brillouin zone alone. The last column has each value with r²SCAN+rVV10's own gap, and so shows how much it hangs on the functional. Neither covers excitons, local fields or the lattice's motion.

|  | Finer mesh | Coarser mesh | Gap raised by its error bar | ± | With no shift |
| --- | --- | --- | --- | --- | --- |
| Mean electronic permittivity after the shift | 2.021 | 2.040 | 2.020 | 0.019 | 2.126 |
| Least principal permittivity | 1.950 | 1.970 | 1.949 | 0.020 | 2.041 |
| Greatest principal permittivity | 2.090 | 2.107 | 2.088 | 0.017 | 2.208 |
| Mean index at 589 nm | 1.4317 | 1.4387 | 1.4312 | 0.0070 | 1.4730 |
| Birefringence at 589 nm without local fields | 0.0526 | 0.0512 | 0.0525 | 0.0014 | 0.0632 |
| Abbe number | 60.0 | 60.0 | 60.3 | 0.3 | 43.2 |
| Energy at which absorption first reaches 1 per µm (eV) | 6.996 | 6.996 | 7.015 | 0.018 | 5.733 |
| Absorption 0.5 eV above the least direct gap (1/µm) | 16.67 | 16.15 | 16.66 | 0.52 | 13.58 |
| Absorption 1 eV above the least direct gap (1/µm) | 4.65 | 3.61 | 4.65 | 1.04 | 3.86 |
| Reflectance at 589 nm (%) | 3.16 | 3.24 | 3.15 | 0.08 | 3.66 |

The error bar of HSE06's gaps is the 0.0183 eV between its two meshes, and covers the mesh alone.

#### Limits

The shift rests on HSE06. Another hybrid can give another gap, which the error bars don't cover.

The exciton's radius is too small for the hydrogen model, so its binding is only a rough size.

Local fields differ between the axes, so they can change the birefringence by far more than its error bar here. A self-consistent response to a field includes them, and this spectrum doesn't.



Further known sources of error: the limited number of empty bands.

## Carrier masses of Y2Si3Se3F30 (F3)

The bands are VASP's, in r²SCAN, with a Hubbard U where the polymorph has one.

The values are those of state F3-1, which stands for the polymorph. The share of F3-1 includes that of F3-2, which relaxed to nearly the same energy, volume and gap.

### The bands

The cell, in Å, is the one relaxed in r²SCAN+rVV10, with 38 atoms. Tensors below are in its Cartesian frame, directions in square brackets are the nearest short multiples of its vectors, within 8°, and k-points are fractions of its reciprocal vectors.

```
    6.1511     0.0028     0.0178
    1.3823     7.4825     0.0110
    0.2857     2.7036    11.7224
```

The density was found in r²SCAN without spin–orbit coupling, in VASP, with plane waves to 500 eV on a 4×4×3 mesh. rVV10, which serves the forces, is left out.

VASP printed these iterations, with the energy, its change and the residuals:

```
       N       E                     dE             d eps       ncg     rms          rms(c)
DAV:   1    -0.316401097590E+03   -0.31640E+03   -0.62099E+00 11964   0.159E+01    0.443E+00
DAV:   2    -0.316293355163E+03    0.10774E+00   -0.83915E-01 12945   0.556E+00    0.310E+00
DAV:   3    -0.316283583659E+03    0.97715E-02   -0.87360E-02 12585   0.148E+00    0.150E+00
DAV:   4    -0.316280906048E+03    0.26776E-02   -0.15884E-02 13008   0.918E-01    0.495E-01
DAV:   5    -0.316278315898E+03    0.25902E-02   -0.36256E-03 13305   0.479E-01    0.149E-01
DAV:   6    -0.316277847210E+03    0.46869E-03   -0.22275E-03 13521   0.273E-01    0.116E-01
DAV:   7    -0.316277510118E+03    0.33709E-03   -0.52664E-04 12054   0.231E-01    0.379E-02
DAV:   8    -0.316277403282E+03    0.10684E-03   -0.51905E-04 11514   0.114E-01    0.333E-02
DAV:   9    -0.316277303429E+03    0.99853E-04   -0.36557E-05  6654   0.102E-01    0.288E-02
DAV:  10    -0.316277296922E+03    0.65070E-05   -0.12580E-04  6825   0.534E-02    0.168E-02
DAV:  11    -0.316277315199E+03   -0.18277E-04   -0.38945E-05  5646   0.413E-02    0.868E-03
DAV:  12    -0.316277307874E+03    0.73244E-05   -0.20145E-05  5628   0.249E-02
   1 F= -.31627731E+03 E0= -.31627731E+03  d E =-.259546E-46
```

Transport needs the bands' slopes within a few kT of each edge, which a uniform mesh smooths over where a valley is narrow. So the levels were found on an 8×6×4 mesh. No band bends sharply enough near an edge to need a finer spacing there. The mesh has 100 distinct k-points. 19 valence and 4 conduction bands come within 1.2 eV of the edges, and BoltzTraP2 fitted each by a Fourier series that reaches 89 Å in real space. The density, the levels and the fit took 704 s on 60 CPUs (Intel Xeon).

These are the levels in eV that VASP returned at those k-points, beginning with the nearest to either edge. V1 is the highest valence level and C1 the lowest conduction level.

| k | V3 | V2 | V1 | C1 | C2 | C3 |
| --- | --- | --- | --- | --- | --- | --- |
| (0.5, 0.5, 0) | −2.4201 | −2.3200 | −2.2831 | 3.5242 | 3.7905 | 3.8649 |
| (0, 0, 0) | −2.4136 | −2.2823 | −2.1733 | 3.5767 | 3.7001 | 3.8176 |
| (0.5, 0.5, 0.25) | −2.4024 | −2.3242 | −2.2883 | 3.5245 | 3.7910 | 3.8653 |
| (0.5, 0.5, 0.5) | −2.3831 | −2.3321 | −2.2934 | 3.5247 | 3.7916 | 3.8656 |
| (0.5, 0.333, 0) | −2.4231 | −2.3105 | −2.2650 | 3.5267 | 3.7803 | 3.8332 |
| (0.5, 0.333, −0.25) | −2.4214 | −2.3029 | −2.2647 | 3.5268 | 3.7818 | 3.8328 |
| (0.5, 0.333, 0.25) | −2.4036 | −2.3140 | −2.2739 | 3.5270 | 3.7806 | 3.8337 |
| (0.5, 0.333, 0.5) | −2.4059 | −2.3025 | −2.2758 | 3.5271 | 3.7821 | 3.8335 |
| (0.375, −0.333, 0.25) | −2.4328 | −2.3003 | −2.2676 | 3.5274 | 3.7652 | 3.8444 |
| (0.375, −0.333, 0.5) | −2.4182 | −2.3002 | −2.2699 | 3.5277 | 3.7664 | 3.8440 |
| (0.375, 0.5, 0.25) | −2.4227 | −2.3198 | −2.2780 | 3.5278 | 3.7847 | 3.8713 |
| (0.375, −0.333, 0) | −2.4123 | −2.3043 | −2.2813 | 3.5280 | 3.7623 | 3.8446 |
| (0.375, 0.5, 0) | −2.4150 | −2.3177 | −2.2846 | 3.5282 | 3.7820 | 3.8714 |
| (0.375, −0.333, −0.25) | −2.3986 | −2.3047 | −2.2845 | 3.5282 | 3.7634 | 3.8442 |
| (0.375, 0.5, 0.5) | −2.3976 | −2.3242 | −2.2879 | 3.5283 | 3.7844 | 3.8716 |
| (0.125, 0, −0.25) | −2.4092 | −2.2889 | −2.1776 | 3.5717 | 3.6981 | 3.8178 |
| (0.375, 0.5, −0.25) | −2.3886 | −2.3232 | −2.2957 | 3.5286 | 3.7816 | 3.8718 |
| (0, 0, 0.25) | −2.4153 | −2.2855 | −2.1778 | 3.5770 | 3.6986 | 3.8207 |
| (0.125, 0, 0) | −2.4130 | −2.2825 | −2.1789 | 3.5717 | 3.6979 | 3.8173 |
| (0.5, 0.167, −0.25) | −2.4213 | −2.2885 | −2.2270 | 3.5321 | 3.7328 | 3.8056 |
| (0.5, 0.167, 0) | −2.4220 | −2.2804 | −2.2424 | 3.5322 | 3.7321 | 3.8049 |
| (0.5, 0.167, 0.5) | −2.4156 | −2.2866 | −2.2301 | 3.5324 | 3.7334 | 3.8063 |
| (0.5, 0.167, 0.25) | −2.4149 | −2.2759 | −2.2482 | 3.5325 | 3.7327 | 3.8056 |
| (0.375, −0.167, 0.25) | −2.4280 | −2.2804 | −2.2367 | 3.5331 | 3.7210 | 3.8163 |
| (0.375, −0.167, 0.5) | −2.4193 | −2.2912 | −2.2227 | 3.5331 | 3.7225 | 3.8159 |
| (0, 0, 0.5) | −2.4234 | −2.2894 | −2.1824 | 3.5774 | 3.6972 | 3.8238 |
| (0.375, −0.167, 0) | −2.4160 | −2.2728 | −2.2527 | 3.5335 | 3.7197 | 3.8151 |
| (0.375, −0.167, −0.25) | −2.4102 | −2.2897 | −2.2323 | 3.5335 | 3.7212 | 3.8147 |
| (0.375, 0.333, 0.25) | −2.4192 | −2.3189 | −2.2530 | 3.5336 | 3.7817 | 3.8402 |
| (0.375, 0.333, 0) | −2.4257 | −2.3116 | −2.2491 | 3.5338 | 3.7804 | 3.8392 |
| (0.375, 0.333, 0.5) | −2.4048 | −2.3142 | −2.2613 | 3.5341 | 3.7809 | 3.8406 |
| (0.375, 0.333, −0.25) | −2.4127 | −2.3065 | −2.2572 | 3.5344 | 3.7796 | 3.8397 |
| (0.5, 0, 0) | −2.4194 | −2.2576 | −2.2401 | 3.5353 | 3.7017 | 3.8001 |
| (0.5, 0, 0.25) | −2.4168 | −2.2731 | −2.2214 | 3.5353 | 3.7021 | 3.8010 |
| (0.5, 0, 0.5) | −2.4144 | −2.2809 | −2.2102 | 3.5353 | 3.7025 | 3.8021 |
| (0.25, −0.333, 0.5) | −2.4352 | −2.3011 | −2.2540 | 3.5354 | 3.7500 | 3.8583 |
| (0.25, −0.333, 0.25) | −2.4352 | −2.2965 | −2.2656 | 3.5358 | 3.7473 | 3.8597 |
| (0.25, −0.333, −0.25) | −2.4129 | −2.3052 | −2.2657 | 3.5363 | 3.7465 | 3.8584 |
| (0.25, 0.5, 0.25) | −2.4300 | −2.3103 | −2.2720 | 3.5366 | 3.7694 | 3.8826 |
| (0.25, −0.333, 0) | −2.4086 | −2.3004 | −2.2799 | 3.5366 | 3.7438 | 3.8598 |
| (0.25, 0.5, 0.5) | −2.4215 | −2.3109 | −2.2764 | 3.5367 | 3.7700 | 3.8824 |
| (0.25, 0, −0.25) | −2.4082 | −2.2891 | −2.1867 | 3.5576 | 3.6974 | 3.8128 |
| (0.25, 0.5, 0) | −2.4063 | −2.3104 | −2.2881 | 3.5377 | 3.7649 | 3.8833 |
| (0.25, 0.5, −0.25) | −2.3956 | −2.3125 | −2.2933 | 3.5378 | 3.7655 | 3.8832 |
| (0.125, 0, 0.5) | −2.4202 | −2.2857 | −2.1872 | 3.5718 | 3.6963 | 3.8220 |
| (0.125, 0, 0.25) | −2.4230 | −2.2789 | −2.1893 | 3.5717 | 3.6961 | 3.8214 |
| (0.375, 0.167, 0) | −2.4225 | −2.2912 | −2.2182 | 3.5417 | 3.7367 | 3.8069 |
| (0.375, 0.167, 0.25) | −2.4238 | −2.2820 | −2.2327 | 3.5417 | 3.7367 | 3.8088 |
| (0, 0.167, 0.25) | −2.4231 | −2.2938 | −2.1908 | 3.5660 | 3.7187 | 3.8335 |
| (0.375, 0, 0.25) | −2.4236 | −2.2615 | −2.2290 | 3.5420 | 3.6993 | 3.8067 |
| (0.375, 0, 0.5) | −2.4161 | −2.2790 | −2.2075 | 3.5420 | 3.7002 | 3.8067 |
| (0.375, 0.167, −0.25) | −2.4163 | −2.2926 | −2.2137 | 3.5420 | 3.7369 | 3.8069 |
| (0.375, 0, 0) | −2.4165 | −2.2717 | −2.2198 | 3.5421 | 3.6991 | 3.8050 |
| (0.375, 0, −0.25) | −2.4112 | −2.2849 | −2.2030 | 3.5421 | 3.7000 | 3.8050 |
| (0.375, 0.167, 0.5) | −2.4164 | −2.2844 | −2.2268 | 3.5421 | 3.7369 | 3.8088 |
| (0.125, 0.167, 0) | −2.4181 | −2.2890 | −2.1923 | 3.5663 | 3.7256 | 3.8265 |
| (0.25, −0.167, 0.5) | −2.4244 | −2.2913 | −2.2130 | 3.5436 | 3.7131 | 3.8287 |
| (0.25, −0.167, −0.25) | −2.4119 | −2.2968 | −2.2117 | 3.5440 | 3.7121 | 3.8269 |
| (0.25, 0.333, 0.25) | −2.4275 | −2.3137 | −2.2379 | 3.5441 | 3.7692 | 3.8555 |
| (0.25, −0.167, 0.25) | −2.4344 | −2.2751 | −2.2342 | 3.5441 | 3.7102 | 3.8300 |
| (0.125, 0.5, 0.5) | −2.4339 | −2.3002 | −2.2665 | 3.5447 | 3.7576 | 3.8901 |
| (0.25, −0.167, 0) | −2.4154 | −2.2828 | −2.2306 | 3.5447 | 3.7092 | 3.8283 |
| (0.25, 0.333, 0.5) | −2.4103 | −2.3176 | −2.2455 | 3.5448 | 3.7676 | 3.8566 |
| (0.25, 0.333, 0) | −2.4209 | −2.3061 | −2.2410 | 3.5451 | 3.7657 | 3.8551 |
| (0.125, 0.5, 0.25) | −2.4255 | −2.3000 | −2.2715 | 3.5454 | 3.7552 | 3.8908 |
| (0.125, −0.333, 0.5) | −2.4394 | −2.3010 | −2.2411 | 3.5456 | 3.7415 | 3.8681 |
| (0.25, 0.333, −0.25) | −2.4070 | −2.3082 | −2.2495 | 3.5458 | 3.7642 | 3.8563 |
| (0.125, 0.5, −0.25) | −2.4116 | −2.3003 | −2.2846 | 3.5461 | 3.7525 | 3.8914 |
| (0.125, 0.167, 0.25) | −2.4271 | −2.2927 | −2.1952 | 3.5652 | 3.7270 | 3.8288 |
| (0, 0.167, 0) | −2.4194 | −2.2856 | −2.1954 | 3.5673 | 3.7156 | 3.8335 |
| (0.125, −0.333, −0.25) | −2.4313 | −2.3021 | −2.2457 | 3.5465 | 3.7387 | 3.8679 |
| (0.25, 0, 0) | −2.4134 | −2.2813 | −2.1957 | 3.5576 | 3.6962 | 3.8134 |
| (0.125, 0.5, 0) | −2.4026 | −2.3013 | −2.2905 | 3.5468 | 3.7501 | 3.8922 |
| (0.125, −0.333, 0.25) | −2.4218 | −2.2954 | −2.2586 | 3.5468 | 3.7371 | 3.8704 |
| (0.125, −0.167, −0.25) | −2.4169 | −2.2958 | −2.1966 | 3.5575 | 3.7117 | 3.8336 |
| (0.125, −0.333, 0) | −2.4147 | −2.2963 | −2.2645 | 3.5477 | 3.7343 | 3.8701 |
| (0, 0.5, 0.5) | −2.4363 | −2.2964 | −2.2627 | 3.5480 | 3.7527 | 3.8924 |
| (0, 0.167, 0.5) | −2.4272 | −2.2965 | −2.1980 | 3.5665 | 3.7164 | 3.8371 |
| (0.125, 0.167, −0.25) | −2.4121 | −2.2923 | −2.1980 | 3.5673 | 3.7230 | 3.8291 |
| (0, 0.5, 0.25) | −2.4210 | −2.2956 | −2.2759 | 3.5493 | 3.7486 | 3.8940 |
| (0.25, 0, 0.5) | −2.4180 | −2.2796 | −2.1984 | 3.5575 | 3.6968 | 3.8158 |
| (0, 0.5, 0) | −2.4028 | −2.2967 | −2.2912 | 3.5505 | 3.7445 | 3.8954 |
| (0.25, 0.167, 0) | −2.4193 | −2.2927 | −2.2002 | 3.5560 | 3.7332 | 3.8169 |
| (0.125, 0.167, 0.5) | −2.4199 | −2.2968 | −2.2010 | 3.5662 | 3.7243 | 3.8314 |
| (0.125, 0.333, 0.25) | −2.4294 | −2.3057 | −2.2315 | 3.5523 | 3.7541 | 3.8662 |
| (0.125, 0.333, 0.5) | −2.4171 | −2.3121 | −2.2360 | 3.5525 | 3.7533 | 3.8677 |
| (0, 0.333, 0.5) | −2.4274 | −2.3049 | −2.2346 | 3.5527 | 3.7432 | 3.8714 |
| (0, 0.333, 0.25) | −2.4351 | −2.3011 | −2.2340 | 3.5532 | 3.7422 | 3.8703 |
| (0.25, 0.167, −0.25) | −2.4125 | −2.2941 | −2.2026 | 3.5567 | 3.7318 | 3.8175 |
| (0.125, 0.333, 0) | −2.4166 | −2.2984 | −2.2417 | 3.5539 | 3.7491 | 3.8672 |
| (0.125, 0.333, −0.25) | −2.4054 | −2.3052 | −2.2463 | 3.5541 | 3.7483 | 3.8686 |
| (0, 0.167, −0.25) | −2.4177 | −2.2872 | −2.2033 | 3.5678 | 3.7133 | 3.8370 |
| (0, 0.333, −0.25) | −2.4105 | −2.2996 | −2.2500 | 3.5543 | 3.7378 | 3.8734 |
| (0.125, −0.167, 0.5) | −2.4279 | −2.2928 | −2.2036 | 3.5573 | 3.7111 | 3.8365 |
| (0, 0.333, 0) | −2.4167 | −2.2945 | −2.2500 | 3.5548 | 3.7368 | 3.8724 |
| (0.25, 0.167, 0.25) | −2.4280 | −2.2901 | −2.2100 | 3.5555 | 3.7333 | 3.8199 |
| (0.25, 0.167, 0.5) | −2.4177 | −2.2911 | −2.2128 | 3.5562 | 3.7320 | 3.8205 |
| (0.25, 0, 0.25) | −2.4269 | −2.2691 | −2.2102 | 3.5575 | 3.6956 | 3.8163 |
| (0.125, −0.167, 0.25) | −2.4280 | −2.2800 | −2.2180 | 3.5585 | 3.7075 | 3.8381 |
| (0.125, −0.167, 0) | −2.4190 | −2.2849 | −2.2089 | 3.5587 | 3.7079 | 3.8352 |

BoltzTraP2 returned −2.1733 eV for the valence band's top and 3.5242 eV for the conduction band's bottom. Their difference is a gap of 5.698 eV, against 5.687 eV in the run that relaxed the cell, which had rVV10 and other settings. A semilocal gap is too narrow, and a hybrid functional widens it by mixing in exact exchange. In separate runs in our DFT code, the dielectric-dependent hybrid of r²SCAN made this state's gap 4.551 eV wider than r²SCAN did, so for transport the two sides were moved that much further apart. That matters only for carriers that heat excites across it, and leaves the masses as they are.

A series can swing between its points, so 40 further k-points beside the edges were calculated and kept out of the fit:

| k | V1 calculated | V1 fitted | C1 calculated | C1 fitted |
| --- | --- | --- | --- | --- |
| (−0.005, 0.005, −0.018) | −2.1734 | −2.1734 | 3.5767 | 3.5767 |
| (0.014, −0.026, −0.013) | −2.1740 | −2.1740 | 3.5763 | 3.5762 |
| (−0.035, −0.016, 0.048) | −2.1736 | −2.1736 | 3.5765 | 3.5764 |
| (0.028, −0.068, 0.088) | −2.1809 | −2.1810 | 3.5744 | 3.5743 |
| (−0.005, 0.005, 0.232) | −2.1769 | −2.1769 | 3.5769 | 3.5769 |
| (0.014, −0.026, 0.237) | −2.1798 | −2.1799 | 3.5767 | 3.5767 |
| (−0.035, −0.016, 0.298) | −2.1786 | −2.1787 | 3.5769 | 3.5768 |
| (0.028, −0.068, 0.338) | −2.1874 | −2.1876 | 3.5746 | 3.5746 |
| (−0.005, 0.005, 0.482) | −2.1824 | −2.1823 | 3.5773 | 3.5774 |
| (0.014, −0.026, 0.487) | −2.1830 | −2.1831 | 3.5768 | 3.5769 |
| (−0.035, −0.016, −0.452) | −2.1830 | −2.1830 | 3.5769 | 3.5769 |
| (0.028, −0.068, −0.412) | −2.1829 | −2.1831 | 3.5739 | 3.5740 |
| (0.12, 0.005, −0.018) | −2.1776 | −2.1776 | 3.5722 | 3.5723 |
| (0.139, −0.026, −0.013) | −2.1819 | −2.1818 | 3.5692 | 3.5693 |
| (0.09, −0.016, 0.048) | −2.1786 | −2.1786 | 3.5737 | 3.5737 |
| (0.153, −0.068, 0.088) | −2.1954 | −2.1955 | 3.5650 | 3.5650 |
| (0.12, 0.005, −0.268) | −2.1779 | −2.1779 | 3.5723 | 3.5723 |
| (0.139, −0.026, −0.263) | −2.1788 | −2.1790 | 3.5690 | 3.5691 |
| (0.09, −0.016, −0.202) | −2.1756 | −2.1756 | 3.5736 | 3.5736 |
| (0.153, −0.068, −0.162) | −2.1830 | −2.1832 | 3.5645 | 3.5646 |
| (0.37, −0.329, 0.232) | −2.2674 | −2.2675 | 3.5278 | 3.5277 |
| (0.389, −0.359, 0.237) | −2.2732 | −2.2722 | 3.5266 | 3.5266 |
| (0.34, −0.35, 0.298) | −2.2687 | −2.2683 | 3.5289 | 3.5289 |
| (0.403, −0.401, 0.338) | −2.2823 | −2.2791 | 3.5259 | 3.5259 |
| (0.495, 0.338, −0.018) | −2.2646 | −2.2646 | 3.5267 | 3.5267 |
| (−0.486, 0.307, −0.013) | −2.2624 | −2.2624 | 3.5270 | 3.5271 |
| (0.465, 0.317, 0.048) | −2.2582 | −2.2580 | 3.5285 | 3.5285 |
| (−0.472, 0.265, 0.088) | −2.2639 | −2.2635 | 3.5282 | 3.5283 |
| (0.495, −0.495, −0.018) | −2.2833 | −2.2832 | 3.5242 | 3.5242 |
| (−0.486, 0.474, −0.013) | −2.2830 | −2.2828 | 3.5242 | 3.5243 |
| (0.465, 0.484, 0.048) | −2.2817 | −2.2819 | 3.5246 | 3.5246 |
| (−0.472, 0.432, 0.088) | −2.2832 | −2.2841 | 3.5247 | 3.5247 |
| (0.495, −0.495, 0.232) | −2.2873 | −2.2872 | 3.5245 | 3.5245 |
| (−0.486, 0.474, 0.237) | −2.2884 | −2.2892 | 3.5245 | 3.5246 |
| (0.465, 0.484, 0.298) | −2.2857 | −2.2865 | 3.5249 | 3.5249 |
| (−0.472, 0.432, 0.338) | −2.2906 | −2.2914 | 3.5250 | 3.5250 |
| (0.495, −0.495, 0.482) | −2.2933 | −2.2933 | 3.5247 | 3.5247 |
| (−0.486, 0.474, 0.487) | −2.2934 | −2.2932 | 3.5247 | 3.5248 |
| (0.465, 0.484, −0.452) | −2.2929 | −2.2930 | 3.5252 | 3.5251 |
| (−0.472, 0.432, −0.412) | −2.2917 | −2.2887 | 3.5249 | 3.5249 |

Over all the bands, weighted by how near each level is to its edge, the root mean square miss is 0.6 meV. The series doesn't overshoot the calculated edges.

### Valleys and band edges

A valley is a minimum of a band's distance from the gap. Minima with a barrier of under 15 meV between them count as one valley, which is placed at a point of symmetry if it holds one, and its depth is that of its lowest point. These lie within 0.3 eV of their edge. Copies are those that symmetry makes, less any that are joined in that way, and more copies or bands hold more carriers at the same energy.

| Carriers | k | Depth (eV) | Copies | Bands |
| --- | --- | --- | --- | --- |
| holes | (0, 0, 0) | 0.000 | 1 | 1 |
| holes | (0.5, 0, 0) | 0.084 | 1 | 1 |
| holes | (0.5, 0.5, 0.5) | 0.210 | 1 | 1 |
| holes | (0, 0, 0.5) | 0.264 | 1 | 1 |
| electrons | (0.5, 0.5, 0) | 0.000 | 1 | 1 |
| electrons | (0, 0, 0.5) | 0.169 | 1 | 1 |
| electrons | (0.5, 0, 0) | 0.276 | 1 | 1 |

The highest valence band is 0.12 eV wide among the calculated points, and the lowest conduction band 0.05 eV.

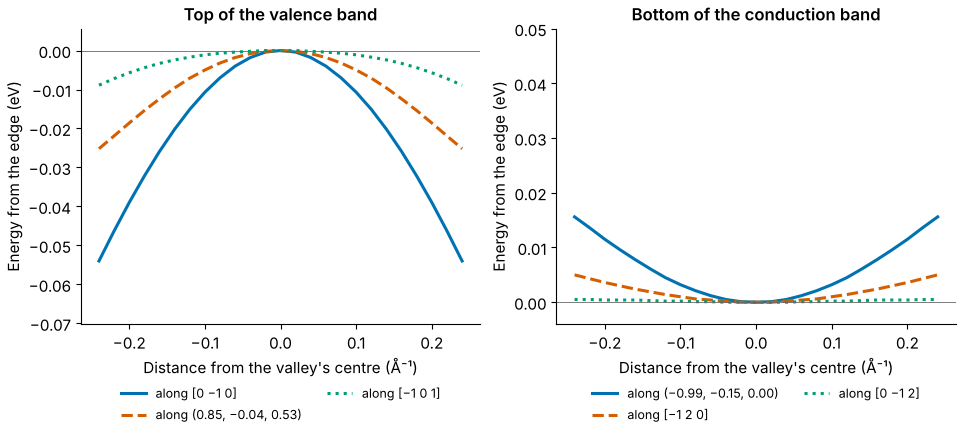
The interpolated bands of Y2Si3Se3F30 (F3) near each edge, in r²SCAN, along the three principal axes of that side's conductivity. Thick lines are the band at the edge, and thin ones any of the next three that come into view. The two panels have their own scales.

The band at the holes' edge, in eV from that edge, through k = (0, 0, 0):

| Distance (Å⁻¹) | Along [0 −1 0] | Along (0.85, −0.04, 0.53) | Along [−1 0 1] |
| --- | --- | --- | --- |
| −0.24 | −0.0540 | −0.0252 | −0.0089 |
| −0.22 | −0.0463 | −0.0219 | −0.0072 |
| −0.20 | −0.0390 | −0.0186 | −0.0057 |
| −0.18 | −0.0322 | −0.0154 | −0.0044 |
| −0.16 | −0.0259 | −0.0124 | −0.0033 |
| −0.14 | −0.0202 | −0.0096 | −0.0024 |
| −0.12 | −0.0151 | −0.0071 | −0.0017 |
| −0.10 | −0.0107 | −0.0050 | −0.0011 |
| −0.08 | −0.0070 | −0.0032 | −0.0007 |
| −0.06 | −0.0040 | −0.0018 | −0.0004 |
| −0.04 | −0.0018 | −0.0008 | −0.0002 |
| −0.02 | −0.0004 | −0.0002 | 0.0000 |
| 0.00 | 0.0000 | 0.0000 | 0.0000 |
| 0.02 | −0.0004 | −0.0002 | 0.0000 |
| 0.04 | −0.0018 | −0.0008 | −0.0002 |
| 0.06 | −0.0040 | −0.0018 | −0.0004 |
| 0.08 | −0.0070 | −0.0032 | −0.0007 |
| 0.10 | −0.0107 | −0.0050 | −0.0011 |
| 0.12 | −0.0151 | −0.0071 | −0.0017 |
| 0.14 | −0.0202 | −0.0096 | −0.0024 |
| 0.16 | −0.0259 | −0.0124 | −0.0033 |
| 0.18 | −0.0322 | −0.0154 | −0.0044 |
| 0.20 | −0.0390 | −0.0186 | −0.0057 |
| 0.22 | −0.0463 | −0.0219 | −0.0072 |
| 0.24 | −0.0540 | −0.0252 | −0.0089 |

Its rise is its mean move away from the gap at ±0.04 Å⁻¹, and a parabola has m/mₑ = 3.81 eV Å² × k² over that rise. These masses are the fitted series' at this one point, and the next section's average over all the warm carriers.

| Along | Rise (meV) | Mass (mₑ) |
| --- | --- | --- |
| [0 −1 0] | 1.80 | 3.4 |
| (0.85, −0.04, 0.53) | 0.80 | 7.6 |
| [−1 0 1] | 0.20 | flat |

The band at the electrons' edge, in eV from that edge, through k = (0.5, 0.5, 0):

| Distance (Å⁻¹) | Along (−0.99, −0.15, 0.00) | Along [−1 2 0] | Along [0 −1 2] |
| --- | --- | --- | --- |
| −0.24 | 0.0156 | 0.0050 | 0.0005 |
| −0.22 | 0.0136 | 0.0043 | 0.0005 |
| −0.20 | 0.0115 | 0.0036 | 0.0004 |
| −0.18 | 0.0096 | 0.0030 | 0.0004 |
| −0.16 | 0.0078 | 0.0024 | 0.0004 |
| −0.14 | 0.0061 | 0.0019 | 0.0003 |
| −0.12 | 0.0045 | 0.0014 | 0.0002 |
| −0.10 | 0.0032 | 0.0010 | 0.0002 |
| −0.08 | 0.0021 | 0.0006 | 0.0001 |
| −0.06 | 0.0012 | 0.0004 | 0.0001 |
| −0.04 | 0.0005 | 0.0002 | 0.0000 |
| −0.02 | 0.0001 | 0.0000 | 0.0000 |
| 0.00 | 0.0000 | 0.0000 | 0.0000 |
| 0.02 | 0.0001 | 0.0000 | 0.0000 |
| 0.04 | 0.0005 | 0.0002 | 0.0000 |
| 0.06 | 0.0012 | 0.0004 | 0.0001 |
| 0.08 | 0.0021 | 0.0006 | 0.0001 |
| 0.10 | 0.0032 | 0.0010 | 0.0002 |
| 0.12 | 0.0045 | 0.0014 | 0.0002 |
| 0.14 | 0.0061 | 0.0019 | 0.0003 |
| 0.16 | 0.0078 | 0.0024 | 0.0004 |
| 0.18 | 0.0096 | 0.0030 | 0.0004 |
| 0.20 | 0.0115 | 0.0036 | 0.0004 |
| 0.22 | 0.0136 | 0.0043 | 0.0005 |
| 0.24 | 0.0156 | 0.0050 | 0.0005 |

Its rises and masses are found in the same way. A rise that is smaller than the fit's miss gives only a rough mass.

| Along | Rise (meV) | Mass (mₑ) |
| --- | --- | --- |
| (−0.99, −0.15, 0.00) | 0.50 | 12 |
| [−1 2 0] | 0.20 | flat |
| [0 −1 2] | 0.00 | flat |

### Effective masses

The mass that counts for conduction averages over every valley and band that the carriers occupy. With one time τ between collisions, σ = ne²τ/m, so the calculated σ/τ and n give the tensor 1/m without any knowledge of τ.

For holes at 300 K, BoltzTraP2 returned these densities and conductivities, with σ/τ in 10¹⁶ S/(m s):

| Fermi level into the band (eV) | Holes per cm³ | xx | xy | xz | yy | yz | zz |
| --- | --- | --- | --- | --- | --- | --- | --- |
| −0.280 | 1.34×10¹⁶ | 0.0015 | 0.0005 | 0.0004 | 0.0067 | −0.0004 | 0.0011 |
| −0.260 | 2.91×10¹⁶ | 0.0034 | 0.0010 | 0.0009 | 0.0145 | −0.0008 | 0.0024 |
| −0.240 | 6.31×10¹⁶ | 0.0073 | 0.0022 | 0.0019 | 0.0314 | −0.0018 | 0.0051 |
| −0.220 | 1.37×10¹⁷ | 0.0157 | 0.0047 | 0.0042 | 0.0680 | −0.0038 | 0.0112 |
| −0.200 | 2.97×10¹⁷ | 0.0341 | 0.0103 | 0.0090 | 0.1473 | −0.0083 | 0.0242 |
| −0.180 | 6.43×10¹⁷ | 0.0740 | 0.0223 | 0.0196 | 0.3193 | −0.0179 | 0.0524 |
| −0.160 | 1.39×10¹⁸ | 0.1602 | 0.0482 | 0.0424 | 0.6918 | −0.0388 | 0.1135 |
| −0.140 | 3.02×10¹⁸ | 0.3468 | 0.1045 | 0.0919 | 1.4976 | −0.0839 | 0.2456 |
| −0.120 | 6.52×10¹⁸ | 0.7495 | 0.2261 | 0.1986 | 3.2378 | −0.1814 | 0.5309 |
| −0.100 | 1.41×10¹⁹ | 1.6139 | 0.4882 | 0.4280 | 6.9787 | −0.3905 | 1.1437 |
| −0.080 | 3.02×10¹⁹ | 3.4491 | 1.0501 | 0.9158 | 14.9446 | −0.8346 | 2.4466 |
| −0.060 | 6.43×10¹⁹ | 7.2553 | 2.2389 | 1.9320 | 31.5744 | −1.7557 | 5.1574 |

Between those rows, the 1.0×10¹⁷ holes per cm³ of a net doping of 10¹⁷ have this σ/τ, in the same unit:

```
    0.011511     0.003463     0.003048
    0.003463     0.049688    -0.002786
    0.003048    -0.002786     0.008149
```

Dividing by ne²/mₑ = 0.2818, also in that unit, gives 1/m in 1/mₑ:

```
    0.04085     0.01229     0.01082
    0.01229     0.17633    -0.00989
    0.01082    -0.00989     0.02892
```

Its principal masses are 5.6 along [0 1 0], 21 along (0.85, −0.04, 0.53) and over 30 along [−1 0 1]. The conductivity mass of grains side by side is their harmonic mean, 12.2 mₑ. The Fermi level lies 0.228 eV from the edge, inside the gap, where one parabolic band of free electrons would hold 3.69×10¹⁵ per cm³. The density-of-states mass is therefore (1.00×10¹⁷/3.69×10¹⁵)^(2/3) = 9.01 mₑ.

With four different tenths of the k-points left out of the fit, though never the two at the edges, the conductivity mass is 12.23, 12.20, 12.25 and 12.22. Its largest change, 0.055 mₑ, is taken as the error from the sampling.

For electrons at 300 K, BoltzTraP2 returned these densities and conductivities, with σ/τ in 10¹⁶ S/(m s):

| Fermi level into the band (eV) | Electrons per cm³ | xx | xy | xz | yy | yz | zz |
| --- | --- | --- | --- | --- | --- | --- | --- |
| −0.310 | 1.14×10¹⁶ | 0.0008 | 0.0001 | 0.0000 | 0.0004 | 0.0000 | 0.0000 |
| −0.290 | 2.46×10¹⁶ | 0.0016 | 0.0001 | 0.0000 | 0.0009 | 0.0000 | 0.0000 |
| −0.270 | 5.34×10¹⁶ | 0.0036 | 0.0002 | 0.0000 | 0.0021 | 0.0000 | 0.0000 |
| −0.250 | 1.16×10¹⁷ | 0.0077 | 0.0005 | 0.0000 | 0.0045 | 0.0000 | 0.0000 |
| −0.230 | 2.51×10¹⁷ | 0.0168 | 0.0011 | 0.0001 | 0.0097 | 0.0000 | 0.0001 |
| −0.210 | 5.44×10¹⁷ | 0.0364 | 0.0024 | 0.0002 | 0.0211 | 0.0000 | 0.0002 |
| −0.190 | 1.18×10¹⁸ | 0.0788 | 0.0053 | 0.0004 | 0.0457 | 0.0000 | 0.0005 |
| −0.170 | 2.55×10¹⁸ | 0.1707 | 0.0114 | 0.0008 | 0.0991 | 0.0000 | 0.0010 |
| −0.150 | 5.53×10¹⁸ | 0.3694 | 0.0247 | 0.0018 | 0.2144 | 0.0001 | 0.0021 |
| −0.130 | 1.20×10¹⁹ | 0.7978 | 0.0533 | 0.0039 | 0.4634 | 0.0002 | 0.0046 |
| −0.110 | 2.58×10¹⁹ | 1.7159 | 0.1139 | 0.0083 | 0.9978 | 0.0004 | 0.0099 |
| −0.090 | 5.54×10¹⁹ | 3.6569 | 0.2398 | 0.0177 | 2.1320 | 0.0009 | 0.0211 |

Between those rows, the 1.0×10¹⁷ electrons per cm³ of a net doping of 10¹⁷ have this σ/τ, in the same unit:

```
    0.006686     0.000448     0.000032
    0.000448     0.003875     0.000002
    0.000032     0.000002     0.000038
```

Dividing by ne²/mₑ = 0.2818, also in that unit, gives 1/m in 1/mₑ:

```
    0.02373     0.00159     0.00011
    0.00159     0.01375     0.00001
    0.00011     0.00001     0.00014
```

Its principal masses are over 30 along (0.99, 0.15, 0.00), over 30 along [−1 2 0] and over 30 along [0 −1 2]. The conductivity mass of grains side by side is their harmonic mean, 79.8 mₑ, which says only that the band is flat and its carriers are localised. The Fermi level lies 0.254 eV from the edge, inside the gap, where one parabolic band of free electrons would hold 1.37×10¹⁵ per cm³. The density-of-states mass is therefore (1.00×10¹⁷/1.37×10¹⁵)^(2/3) = 17.5 mₑ.

With four different tenths of the k-points left out of the fit, though never the two at the edges, the conductivity mass is 79.82, 79.74, 79.76 and 79.72. Its largest change, 0.065 mₑ, is taken as the error from the sampling. BoltzTraP2's four fits and sums, for both carriers, took 20 s on 4 CPUs (AMD EPYC).

Hotter carriers reach further from the edge, where a band is no longer a parabola and other valleys begin:

| Carriers | T (K) | Lightest | Middle | Heaviest | Conductivity mass | Density-of-states mass |
| --- | --- | --- | --- | --- | --- | --- |
| holes | 300 | 5.62 | 21.3 | over 30 | 12.2 | 9.01 |
| holes | 600 | 10.4 | over 30 | over 30 | 22.9 | 8.35 |
| holes | 900 | 17.0 | over 30 | over 30 | over 30 | 7.78 |
| electrons | 300 | over 30 | over 30 | over 30 | over 30 | 17.5 |
| electrons | 600 | over 30 | over 30 | over 30 | over 30 | 11.0 |
| electrons | 900 | over 30 | over 30 | over 30 | over 30 | 8.39 |

### The undoped crystal

A band holds carriers as N = 2(m kT/2πħ²)^(3/2) levels at its edge would, with m the density-of-states mass above. Heat then excites nᵢ = √(N_c N_v) exp(−E_g/2kT) of each kind. The gap is 5.698 + 4.551 = 10.249 eV, with the correction from the dielectric-dependent hybrid of r²SCAN, and is kept at its value for atoms at rest. Hybrids differ in how much exact exchange they mix in, and so in the gap. In the calculation of this polymorph's optics, HSE06 widens it by 6.949 − 5.685 = 1.264 eV. That would multiply nᵢ at 300 K by exp((4.551 − 1.264) eV/2kT), which is about 4.1×10²⁷, and shows how uncertain nᵢ is.

| T (K) | N_c (per cm³) | N_v (per cm³) | E_g/2kT | nᵢ (per cm³) | Fermi level above the valence top (eV) |
| --- | --- | --- | --- | --- | --- |
| 300 | 1.83×10²¹ | 6.79×10²⁰ | 198.21 | 9.21×10⁻⁶⁶ | 5.111 |
| 600 | 2.61×10²¹ | 1.71×10²¹ | 99.11 | 1.92×10⁻²² | 5.113 |
| 900 | 3.17×10²¹ | 2.83×10²¹ | 66.07 | 6.05×10⁻⁸ | 5.120 |

### Limits

A mass's error bar is its largest change when a tenth of the k-points is left out of the fit. That covers the sampling alone, and not the functional or the model. Spin–orbit coupling is left out of F3-1, though heavy elements make up much of a band edge in the run that relaxed the cell, so that side's mass is uncertain. No Boltzmann mobility is given for holes. The holes' conductivity mass is over 3 electron masses, so they would go only about an atomic spacing between collisions, and band transport doesn't describe them. No Boltzmann mobility is given for electrons. The electrons' conductivity mass is over 3 electron masses, so they would go only about an atomic spacing between collisions, and band transport doesn't describe them. Whether the crystal can be doped is a question for its defects.

## Thermoelectric transport in Y2Si3Se3F30 (F3)

The bands are VASP's, in r²SCAN, with a Hubbard U where the polymorph has one.

The values are those of state F3-1, which stands for the polymorph. The bands, and any rates of scattering, are those of the calculation of the carriers.

### From the bands alone

The Seebeck coefficient S is the mean entropy that a carrier takes with it, over its charge. It depends on how the time between collisions changes with energy, and not on its size, so with few carriers, all of one kind, the bands nearly settle it. Rigid bands are filled to each doping. Two simple models show how much it hangs on the scattering: one time for all carriers, and a rate in proportion to the density of states, as sound waves give. σ/τ is the conductivity for each second of that one time. A mean S is tr(σS)/tr σ, in which each direction counts by its conductivity, so off-diagonal terms can put it outside the three entries shown. The second model's rate can turn the sign of S, which is that model's doing and no prediction. Where heat excites about as many carriers as the doping gives, electrons and holes cancel in S, which then hangs on the gap and on the ratio of their times.

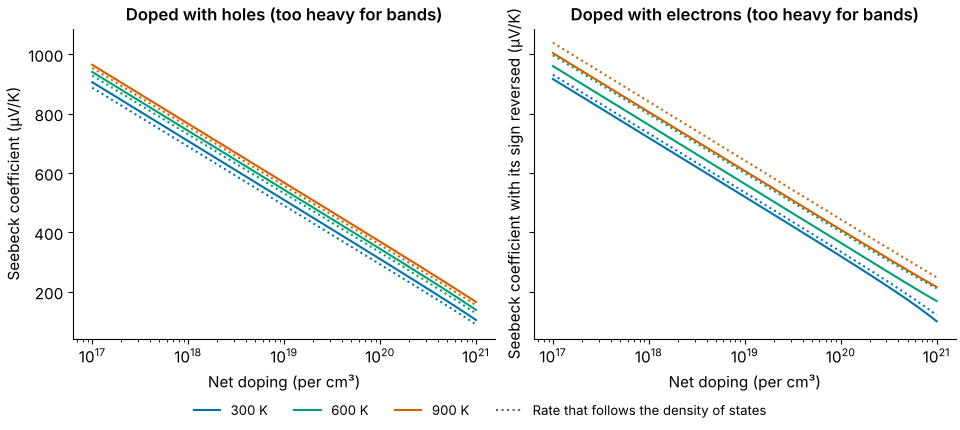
The Seebeck coefficient of Y2Si3Se3F30 (F3) from its bands alone, for grains side by side. Solid lines give every carrier the same time between collisions, and dotted ones a rate of scattering in proportion to the density of states. Where the carriers are too heavy for bands, the values are only formal.

With holes, which are too heavy for band transport, so that these are formal values, BoltzTraP2's sums give the following, with S in μV/K:

| T (K) | Net doping per cm³ | Fermi level into the band (eV) | S xx | S yy | S zz | Mean S | Mean S in the second model | σ/τ (S/(m s)) |
| --- | --- | --- | --- | --- | --- | --- | --- | --- |
| 300 | 10¹⁷ | −0.228 | +886 | +909 | +904 | +906 | +888 | 2.31×10¹⁴ |
| 300 | 3×10¹⁷ | −0.200 | +792 | +815 | +809 | +812 | +793 | 6.93×10¹⁴ |
| 300 | 10¹⁸ | −0.169 | +688 | +711 | +706 | +708 | +689 | 2.31×10¹⁵ |
| 300 | 3×10¹⁸ | −0.140 | +593 | +616 | +611 | +613 | +594 | 6.93×10¹⁵ |
| 300 | 10¹⁹ | −0.109 | +490 | +512 | +507 | +509 | +491 | 2.31×10¹⁶ |
| 300 | 3×10¹⁹ | −0.080 | +395 | +418 | +412 | +414 | +396 | 6.89×10¹⁶ |
| 300 | 10²⁰ | −0.048 | +290 | +313 | +309 | +310 | +292 | 2.26×10¹⁷ |
| 300 | 3×10²⁰ | −0.017 | +193 | +217 | +213 | +214 | +198 | 6.50×10¹⁷ |
| 300 | 10²¹ | +0.025 | +82 | +107 | +108 | +105 | +90 | 1.83×10¹⁸ |
| 600 | 10¹⁷ | −0.504 | +928 | +939 | +955 | +941 | +929 | 1.23×10¹⁴ |
| 600 | 3×10¹⁷ | −0.447 | +833 | +845 | +860 | +846 | +834 | 3.69×10¹⁴ |
| 600 | 10¹⁸ | −0.385 | +730 | +741 | +757 | +742 | +730 | 1.23×10¹⁵ |
| 600 | 3×10¹⁸ | −0.328 | +635 | +646 | +662 | +648 | +636 | 3.69×10¹⁵ |
| 600 | 10¹⁹ | −0.266 | +531 | +543 | +558 | +544 | +532 | 1.23×10¹⁶ |
| 600 | 3×10¹⁹ | −0.209 | +436 | +448 | +463 | +449 | +437 | 3.67×10¹⁶ |
| 600 | 10²⁰ | −0.146 | +332 | +343 | +360 | +345 | +333 | 1.20×10¹⁷ |
| 600 | 3×10²⁰ | −0.087 | +236 | +247 | +265 | +248 | +236 | 3.47×10¹⁷ |
| 600 | 10²¹ | −0.016 | +127 | +136 | +160 | +139 | +127 | 9.91×10¹⁷ |
| 900 | 10¹⁷ | −0.795 | +961 | +959 | +992 | +965 | +954 | 7.60×10¹³ |
| 900 | 3×10¹⁷ | −0.710 | +867 | +864 | +897 | +870 | +859 | 2.28×10¹⁴ |
| 900 | 10¹⁸ | −0.616 | +763 | +760 | +793 | +766 | +756 | 7.60×10¹⁴ |
| 900 | 3×10¹⁸ | −0.531 | +669 | +666 | +699 | +672 | +661 | 2.28×10¹⁵ |
| 900 | 10¹⁹ | −0.438 | +565 | +562 | +595 | +568 | +557 | 7.58×10¹⁵ |
| 900 | 3×10¹⁹ | −0.352 | +470 | +467 | +500 | +473 | +462 | 2.27×10¹⁶ |
| 900 | 10²⁰ | −0.258 | +366 | +363 | +396 | +369 | +358 | 7.47×10¹⁶ |
| 900 | 3×10²⁰ | −0.171 | +271 | +267 | +302 | +273 | +262 | 2.16×10¹⁷ |
| 900 | 10²¹ | −0.069 | +166 | +157 | +199 | +166 | +154 | 6.36×10¹⁷ |

With four different tenths of the k-points left out of the fit, the mean S at 300 K and 10¹⁹ holes per cm³ is +508.8, +509.3, +509.7 and +509.2.

With electrons, which are too heavy for band transport, so that these are formal values, BoltzTraP2's sums give the following, with S in μV/K:

| T (K) | Net doping per cm³ | Fermi level into the band (eV) | S xx | S yy | S zz | Mean S | Mean S in the second model | σ/τ (S/(m s)) |
| --- | --- | --- | --- | --- | --- | --- | --- | --- |
| 300 | 10¹⁷ | −0.254 | −909 | −931 | −925 | −917 | −931 | 3.53×10¹³ |
| 300 | 3×10¹⁷ | −0.225 | −815 | −837 | −831 | −822 | −837 | 1.06×10¹⁴ |
| 300 | 10¹⁸ | −0.194 | −711 | −733 | −727 | −719 | −733 | 3.53×10¹⁴ |
| 300 | 3×10¹⁸ | −0.166 | −616 | −639 | −633 | −624 | −639 | 1.06×10¹⁵ |
| 300 | 10¹⁹ | −0.135 | −512 | −535 | −529 | −520 | −535 | 3.53×10¹⁵ |
| 300 | 3×10¹⁹ | −0.106 | −417 | −440 | −434 | −425 | −440 | 1.05×10¹⁶ |
| 300 | 10²⁰ | −0.074 | −312 | −335 | −329 | −320 | −335 | 3.46×10¹⁶ |
| 300 | 3×10²⁰ | −0.044 | −212 | −237 | −230 | −221 | −237 | 9.93×10¹⁶ |
| 300 | 10²¹ | −0.006 | −90 | −119 | −110 | −101 | −121 | 2.76×10¹⁷ |
| 600 | 10¹⁷ | −0.526 | −920 | −1006 | −993 | −960 | −997 | 2.20×10¹³ |
| 600 | 3×10¹⁷ | −0.469 | −826 | −912 | −899 | −866 | −902 | 6.60×10¹³ |
| 600 | 10¹⁸ | −0.407 | −722 | −808 | −795 | −762 | −798 | 2.20×10¹⁴ |
| 600 | 3×10¹⁸ | −0.350 | −627 | −713 | −700 | −667 | −704 | 6.59×10¹⁴ |
| 600 | 10¹⁹ | −0.287 | −523 | −610 | −596 | −564 | −600 | 2.20×10¹⁵ |
| 600 | 3×10¹⁹ | −0.230 | −428 | −515 | −502 | −469 | −505 | 6.56×10¹⁵ |
| 600 | 10²⁰ | −0.167 | −323 | −412 | −399 | −365 | −402 | 2.16×10¹⁶ |
| 600 | 3×10²⁰ | −0.107 | −225 | −319 | −305 | −270 | −309 | 6.27×10¹⁶ |
| 600 | 10²¹ | −0.034 | −109 | −224 | −211 | −169 | −212 | 1.85×10¹⁷ |
| 900 | 10¹⁷ | −0.804 | −941 | −1048 | −1037 | −1004 | −1039 | 1.92×10¹³ |
| 900 | 3×10¹⁷ | −0.719 | −846 | −954 | −943 | −909 | −944 | 5.76×10¹³ |
| 900 | 10¹⁸ | −0.625 | −742 | −850 | −839 | −806 | −841 | 1.92×10¹⁴ |
| 900 | 3×10¹⁸ | −0.540 | −648 | −755 | −744 | −711 | −746 | 5.76×10¹⁴ |
| 900 | 10¹⁹ | −0.446 | −544 | −651 | −641 | −607 | −642 | 1.92×10¹⁵ |
| 900 | 3×10¹⁹ | −0.361 | −449 | −557 | −546 | −513 | −548 | 5.75×10¹⁵ |
| 900 | 10²⁰ | −0.266 | −345 | −453 | −443 | −409 | −444 | 1.90×10¹⁶ |
| 900 | 3×10²⁰ | −0.177 | −248 | −359 | −349 | −316 | −350 | 5.62×10¹⁶ |
| 900 | 10²¹ | −0.070 | −139 | −257 | −248 | −216 | −249 | 1.79×10¹⁷ |

With four different tenths of the k-points left out of the fit, the mean S at 300 K and 10¹⁹ electrons per cm³ is −520.0, −520.0, −520.0 and −520.0.

### Limits

The error bar on a Seebeck coefficient from the bands alone is its largest change when a tenth of the k-points is left out of the fit. That covers the sampling alone, and not the functional or the model. Spin–orbit coupling is left out of F3-1, though heavy elements make up much of a band edge in the run that relaxed the cell, so that side's mass is uncertain. No power factor is given for holes. The holes' conductivity mass is over 3 electron masses, so they would go only about an atomic spacing between collisions, and band transport doesn't describe them. No power factor is given for electrons. The electrons' conductivity mass is over 3 electron masses, so they would go only about an atomic spacing between collisions, and band transport doesn't describe them. The holes are so heavy that they may hop, and the Seebeck coefficient of a band then doesn't apply. The electrons are so heavy that they may hop, and the Seebeck coefficient of a band then doesn't apply. The bands are taken as rigid, and as they are at 0 K. Whether the crystal can be doped so far, or survives these temperatures, isn't decided here.
